# Simulated properties of MgTiH2N, polymorph S1 (part 2 of 2)

The nominal charges in MgTiH2N are Mg +2, Ti +3, H -1 and N -3. A structure search gave the polymorphs and their orderings their names. “The learned potential” is the interatomic potential of that search. PET-MAD and PET-OMat are open learned potentials, and are named wherever they're used. Our DFT code, like VASP, is a plane-wave DFT code. These logs supplement a report on the compound, whose other calculations supply the inputs that aren't derived here.

S1, an ordered state, as relaxed in r²SCAN+rVV10 with no U, in fractional coordinates:
Cc; a 9.059, b 5.231, c 22.662, α 90.0, β 97.7, γ 90.0
Mg 4a 0.320 0.417 0.734
Mg 4a 0.209 0.579 0.903
Mg 4a 0.986 0.583 0.234
Mg 4a 0.878 0.585 0.903
Mg 4a 0.661 0.583 0.258
Mg 4a 0.041 0.085 0.903
Ti 4a 0.079 0.416 0.012
Ti 4a 0.115 0.249 0.618
Ti 4a 0.745 0.417 0.012
Ti 4a 0.781 0.251 0.618
Ti 4a 0.413 0.417 0.012
Ti 4a 0.948 0.750 0.618
H 4a 0.126 0.578 0.651
H 4a 0.362 0.417 0.860
H 4a 0.142 0.227 0.701
H 4a 0.167 0.563 0.775
H 4a 0.028 0.583 0.360
H 4a 0.795 0.586 0.651
H 4a 0.797 0.262 0.701
H 4a 0.843 0.593 0.775
H 4a 0.693 0.583 0.355
H 4a 0.956 0.086 0.651
H 4a 0.987 0.762 0.701
H 4a 0.990 0.093 0.775
N 4a 0.894 0.251 0.960
N 4a 0.263 0.417 0.564
N 4a 0.063 0.249 0.460
N 4a 0.930 0.583 0.064
N 4a 0.228 0.752 0.460
N 4a 0.596 0.583 0.065
Mg has 6 or 7 H/N at 1.89–2.18 Å; Ti has 6 or 7 H/N at 1.87–2.13 Å; Ti–Ti contacts of 2.95–3.03 Å.
By those neighbours, the Mg polyhedra share corners and edges with one another and form sheets; the Ti polyhedra share corners and edges with one another and form sheets. All the bonds between cations and anions together form a three-dimensional network.

A calculation below may use another cell or other axes, or relax the structure again.

## Ion migration in MgTiH2N, polymorph S1

Barriers to a vacancy's hops by the climbing-image nudged elastic band, and its diffusion by molecular dynamics, in a learned interatomic potential that is given the cell's charge. It asks whether any ion moves easily enough to conduct. Only single vacancies are followed. Interstitials, the cost of making a vacancy, its trapping by dopants, grain boundaries and electronic conduction are left out, and the nuclei are classical. In the r²SCAN+rVV10 relaxation this structure had no gap, though a hybrid functional may open one. In a true metal the charges are only nominal, and a real vacancy would be screened. Runs with vacancies were made only for H, which needn't be the most mobile ion. No barrier was checked in DFT.

Polymorph S1 has several orderings. Only S1 was run, and it stands for orderings that have 100% of the weight at 300 K. No run is long enough for the orderings to come to equilibrium, so each keeps the one that it began with unless atoms are seen to move.

### The cell

The hops below are between the numbered atoms of the cell as the potential relaxed it.

Relaxed again in the learned potential, the cell has 60 atoms, with a = 5.221, b = 5.221 and c = 22.743 Å, α = 83.4°, β = 90.0° and γ = 60.0°. Its volume is 8.868 Å³ per atom, the same as in r²SCAN+rVV10. This is the smallest cell with its shortest edges, and all directions below refer to it.

(This table is printed above, under “Molecular dynamics of MgTiH2N, polymorph S1”.)

### Hops of an H vacancy

Taking out one H ion leaves a cell of charge +1, by the nominal charges, and that was given to the potential. The box was 2×3×1 cells, with 360 sites and a width of 9.0 Å. All energies are differences at one charge. In Cc the cell's 24 H sites are of 12 kinds, with 339 distinct hops of up to 6.5 Å. The shortest, and any others needed to join the sites, were calculated, 48 in all. A longer hop, or a way through another element's sites, can be easier, so the barriers below are upper bounds in that respect.

For each hop both ends were relaxed, and a band of seven images between them was relaxed with its highest image climbing to the saddle, until no nudged force was over 0.03 eV/Å. Each band follows, with the moving ion's fractional coordinates. Energies are measured from the lowest point of all the bands, which is the vacancy's lowest form and can lie between two sites. A band can settle on a ridge or fail to converge, so those that failed, and those within 0.25 eV of the highest crossing, were tried twice more from other starts. The lowest is kept.

Hop 1 takes the ion from the site of atom 19 in cell [1 0 0] to that of atom 17. At the highest image its neighbours are Ti at 1.81, Mg at 2.03, Mg at 2.09, H at 2.10, H at 2.24, H at 2.31 Å. The tries that converged had saddles at 0.395, 0.396 and 0.395 eV.

| Path (Å) | x | y | z | Energy (eV) |
| --- | --- | --- | --- | --- |
| 0.00 | 1.232 | 0.494 | 0.301 | 0.007 |
| 0.28 | 1.220 | 0.512 | 0.303 | 0.021 |
| 0.57 | 1.179 | 0.553 | 0.307 | 0.116 |
| 0.85 | 1.135 | 0.596 | 0.312 | 0.245 |
| 1.13 | 1.094 | 0.638 | 0.318 | 0.349 |
| 1.41 | 1.056 | 0.677 | 0.325 | 0.395 |
| 1.83 | 1.005 | 0.734 | 0.336 | 0.286 |
| 2.24 | 0.978 | 0.765 | 0.344 | 0.234 |
| 2.64 | 0.978 | 0.765 | 0.344 | 0.232 |

Hop 2 takes the ion from the site of atom 9 in cell [0 0 0] to that of atom 3. At the highest image its neighbours are Ti at 1.81, Mg at 2.03, Mg at 2.09, H at 2.10, H at 2.22, H at 2.31 Å. The tries that converged had saddles at 0.392, 0.387 and 0.386 eV.

| Path (Å) | x | y | z | Energy (eV) |
| --- | --- | --- | --- | --- |
| 0.00 | 0.615 | 0.467 | 0.344 | 0.235 |
| 0.44 | 0.617 | 0.462 | 0.345 | 0.230 |
| 0.88 | 0.619 | 0.502 | 0.337 | 0.281 |
| 1.30 | 0.623 | 0.565 | 0.325 | 0.386 |
| 1.59 | 0.624 | 0.612 | 0.318 | 0.337 |
| 1.88 | 0.624 | 0.661 | 0.312 | 0.228 |
| 2.18 | 0.624 | 0.712 | 0.307 | 0.094 |
| 2.48 | 0.624 | 0.759 | 0.302 | 0.006 |
| 2.79 | 0.632 | 0.764 | 0.301 | 0.000 |

Hop 3 takes the ion from the site of atom 19 in cell [0 0 0] to that of atom 1. At the highest image its neighbours are Ti at 1.81, Mg at 2.03, Mg at 2.09, H at 2.10, H at 2.24, H at 2.31 Å. The tries that converged had saddles at 0.396, 0.395 and 0.396 eV.

| Path (Å) | x | y | z | Energy (eV) |
| --- | --- | --- | --- | --- |
| 0.00 | 0.252 | 0.454 | 0.301 | 0.007 |
| 0.29 | 0.259 | 0.436 | 0.303 | 0.019 |
| 0.57 | 0.262 | 0.389 | 0.307 | 0.112 |
| 0.86 | 0.265 | 0.339 | 0.312 | 0.242 |
| 1.14 | 0.269 | 0.289 | 0.318 | 0.348 |
| 1.43 | 0.275 | 0.240 | 0.325 | 0.395 |
| 1.86 | 0.289 | 0.165 | 0.337 | 0.282 |
| 2.31 | 0.297 | 0.123 | 0.345 | 0.231 |
| 2.77 | 0.298 | 0.125 | 0.344 | 0.232 |

Hop 4 takes the ion from the site of atom 11 in cell [0 0 0] to that of atom 9. At the highest image its neighbours are Ti at 1.81, Mg at 2.03, Mg at 2.08, H at 2.11, H at 2.21, H at 2.31 Å. The tries that converged had saddles at 0.386, 0.386 and 0.385 eV.

| Path (Å) | x | y | z | Energy (eV) |
| --- | --- | --- | --- | --- |
| 0.00 | 0.921 | 0.186 | 0.301 | 0.000 |
| 0.34 | 0.918 | 0.179 | 0.301 | 0.000 |
| 0.67 | 0.873 | 0.221 | 0.306 | 0.069 |
| 0.98 | 0.823 | 0.268 | 0.311 | 0.211 |
| 1.29 | 0.775 | 0.312 | 0.318 | 0.331 |
| 1.60 | 0.729 | 0.352 | 0.325 | 0.385 |
| 2.04 | 0.668 | 0.401 | 0.337 | 0.276 |
| 2.47 | 0.637 | 0.425 | 0.344 | 0.231 |
| 2.90 | 0.636 | 0.424 | 0.345 | 0.235 |

Hop 5 takes the ion from the site of atom 17 in cell [0 0 0] to that of atom 3. At the highest image its neighbours are Ti at 1.81, Mg at 2.03, Mg at 2.10, H at 2.11, H at 2.24, H at 2.31 Å. The tries that converged had saddles at 0.396, 0.396 and 0.397 eV.

| Path (Å) | x | y | z | Energy (eV) |
| --- | --- | --- | --- | --- |
| 0.00 | 0.935 | 0.787 | 0.344 | 0.235 |
| 0.39 | 0.939 | 0.786 | 0.345 | 0.233 |
| 0.79 | 0.900 | 0.787 | 0.336 | 0.292 |
| 1.20 | 0.842 | 0.786 | 0.325 | 0.396 |
| 1.48 | 0.800 | 0.787 | 0.318 | 0.351 |
| 1.75 | 0.757 | 0.787 | 0.313 | 0.250 |
| 2.03 | 0.711 | 0.789 | 0.307 | 0.123 |
| 2.30 | 0.667 | 0.791 | 0.303 | 0.026 |
| 2.58 | 0.653 | 0.784 | 0.301 | 0.007 |

Hop 6 takes the ion from the site of atom 15 in cell [0 0 0] to that of atom 5. At the highest image its neighbours are Ti at 1.81, Mg at 2.03, Mg at 2.10, H at 2.10, H at 2.24, H at 2.31 Å. The tries that converged had saddles at 0.397, 0.397 and 0.398 eV.

| Path (Å) | x | y | z | Energy (eV) |
| --- | --- | --- | --- | --- |
| 0.00 | 0.465 | 0.161 | 0.801 | 0.007 |
| 0.27 | 0.459 | 0.180 | 0.803 | 0.022 |
| 0.55 | 0.459 | 0.220 | 0.807 | 0.115 |
| 0.83 | 0.459 | 0.262 | 0.812 | 0.243 |
| 1.11 | 0.458 | 0.304 | 0.818 | 0.349 |
| 1.39 | 0.456 | 0.345 | 0.825 | 0.397 |
| 1.80 | 0.452 | 0.399 | 0.836 | 0.293 |
| 2.21 | 0.449 | 0.433 | 0.844 | 0.233 |
| 2.62 | 0.448 | 0.432 | 0.844 | 0.234 |

Hop 7 takes the ion from the site of atom 21 in cell [0 0 0] to that of atom 15. At the highest image its neighbours are Ti at 1.79, Mg at 1.98, Mg at 1.99, H at 2.13, H at 2.13, H at 2.30 Å. The tries that converged had saddles at 0.364, 0.365 and 0.364 eV.

| Path (Å) | x | y | z | Energy (eV) |
| --- | --- | --- | --- | --- |
| 0.00 | 0.145 | 0.112 | 0.844 | 0.234 |
| 0.24 | 0.170 | 0.116 | 0.838 | 0.266 |
| 0.48 | 0.201 | 0.121 | 0.831 | 0.335 |
| 0.72 | 0.233 | 0.126 | 0.825 | 0.364 |
| 1.01 | 0.275 | 0.130 | 0.819 | 0.330 |
| 1.30 | 0.320 | 0.134 | 0.813 | 0.250 |
| 1.58 | 0.365 | 0.137 | 0.808 | 0.146 |
| 1.85 | 0.408 | 0.140 | 0.803 | 0.049 |
| 2.13 | 0.447 | 0.141 | 0.800 | 0.008 |

Hop 8 takes the ion from the site of atom 3 in cell [0 −1 0] to that of atom 1. At the highest image its neighbours are Ti at 1.79, Mg at 1.98, Mg at 1.98, H at 2.13, H at 2.13, H at 2.30 Å. The tries that converged had saddles at 0.367, 0.368 and 0.367 eV.

| Path (Å) | x | y | z | Energy (eV) |
| --- | --- | --- | --- | --- |
| 0.00 | 0.612 | -0.195 | 0.301 | 0.007 |
| 0.25 | 0.583 | -0.167 | 0.303 | 0.037 |
| 0.49 | 0.546 | -0.131 | 0.306 | 0.117 |
| 0.72 | 0.507 | -0.094 | 0.310 | 0.208 |
| 0.96 | 0.470 | -0.058 | 0.315 | 0.288 |
| 1.19 | 0.434 | -0.024 | 0.320 | 0.343 |
| 1.42 | 0.401 | 0.008 | 0.325 | 0.367 |
| 1.78 | 0.353 | 0.053 | 0.335 | 0.304 |
| 2.13 | 0.312 | 0.089 | 0.345 | 0.234 |

Hop 9 takes the ion from the site of atom 19 in cell [0 0 0] to that of atom 9. At the highest image its neighbours are Ti at 1.79, Mg at 1.99, Mg at 1.99, H at 2.11, H at 2.12, H at 2.31 Å. The tries that converged had saddles at 0.358, 0.358 and 0.357 eV.

| Path (Å) | x | y | z | Energy (eV) |
| --- | --- | --- | --- | --- |
| 0.00 | 0.271 | 0.475 | 0.300 | 0.001 |
| 0.28 | 0.311 | 0.472 | 0.303 | 0.043 |
| 0.57 | 0.359 | 0.469 | 0.308 | 0.144 |
| 0.86 | 0.410 | 0.465 | 0.313 | 0.252 |
| 1.16 | 0.459 | 0.461 | 0.319 | 0.329 |
| 1.44 | 0.506 | 0.456 | 0.326 | 0.357 |
| 1.68 | 0.542 | 0.452 | 0.332 | 0.322 |
| 1.91 | 0.575 | 0.449 | 0.339 | 0.257 |
| 2.14 | 0.600 | 0.446 | 0.344 | 0.232 |

Hop 10 takes the ion from the site of atom 19 in cell [0 0 0] to that of atom 4. At the highest image its neighbours are Mg at 1.82, Mg at 1.85, Mg at 2.08, H at 2.15, H at 2.35, H at 2.37 Å.

| Path (Å) | x | y | z | Energy (eV) |
| --- | --- | --- | --- | --- |
| 0.00 | 0.248 | 0.461 | 0.297 | 0.963 |
| 0.62 | 0.246 | 0.456 | 0.295 | 1.006 |
| 1.25 | 0.240 | 0.433 | 0.275 | 1.021 |
| 1.60 | 0.241 | 0.411 | 0.263 | 1.004 |
| 1.95 | 0.245 | 0.366 | 0.254 | 0.946 |
| 2.30 | 0.250 | 0.314 | 0.246 | 0.773 |
| 2.65 | 0.257 | 0.262 | 0.240 | 0.508 |
| 3.00 | 0.264 | 0.213 | 0.234 | 0.292 |
| 3.34 | 0.271 | 0.181 | 0.228 | 0.232 |

Hop 11 takes the ion from the site of atom 11 in cell [−1 0 0] to that of atom 4. At the highest image its neighbours are Mg at 1.82, Mg at 1.84, Mg at 2.08, H at 2.16, H at 2.35, H at 2.37 Å.

| Path (Å) | x | y | z | Energy (eV) |
| --- | --- | --- | --- | --- |
| 0.00 | -0.045 | 0.171 | 0.298 | 0.963 |
| 0.57 | -0.033 | 0.174 | 0.293 | 0.995 |
| 1.15 | -0.005 | 0.186 | 0.274 | 1.019 |
| 1.48 | 0.018 | 0.189 | 0.263 | 1.000 |
| 1.82 | 0.062 | 0.188 | 0.254 | 0.949 |
| 2.16 | 0.115 | 0.185 | 0.247 | 0.792 |
| 2.51 | 0.171 | 0.181 | 0.240 | 0.526 |
| 2.87 | 0.225 | 0.176 | 0.234 | 0.294 |
| 3.24 | 0.260 | 0.169 | 0.229 | 0.234 |

Hop 12 takes the ion from the site of atom 12 in cell [0 0 0] to that of atom 11. At the highest image its neighbours are Mg at 1.81, Mg at 1.84, Mg at 2.08, H at 2.16, H at 2.34, H at 2.37 Å.

| Path (Å) | x | y | z | Energy (eV) |
| --- | --- | --- | --- | --- |
| 0.00 | 0.577 | 0.510 | 0.228 | 0.234 |
| 0.37 | 0.614 | 0.481 | 0.234 | 0.296 |
| 0.72 | 0.672 | 0.433 | 0.241 | 0.523 |
| 1.07 | 0.730 | 0.379 | 0.247 | 0.786 |
| 1.40 | 0.787 | 0.327 | 0.254 | 0.949 |
| 1.74 | 0.840 | 0.278 | 0.262 | 1.006 |
| 2.09 | 0.874 | 0.244 | 0.274 | 1.023 |
| 2.76 | 0.916 | 0.197 | 0.294 | 1.004 |
| 3.43 | 0.926 | 0.185 | 0.298 | 0.963 |

Hop 13 takes the ion from the site of atom 16 in cell [−1 0 0] to that of atom 7. At the highest image its neighbours are Mg at 1.82, Mg at 1.85, Mg at 2.07, H at 2.15, H at 2.35, H at 2.38 Å.

| Path (Å) | x | y | z | Energy (eV) |
| --- | --- | --- | --- | --- |
| 0.00 | -0.238 | 0.836 | 0.728 | 0.235 |
| 0.34 | -0.213 | 0.842 | 0.733 | 0.282 |
| 0.68 | -0.169 | 0.847 | 0.739 | 0.486 |
| 1.03 | -0.117 | 0.851 | 0.746 | 0.757 |
| 1.38 | -0.065 | 0.854 | 0.753 | 0.940 |
| 1.74 | -0.017 | 0.855 | 0.763 | 1.001 |
| 2.10 | 0.014 | 0.851 | 0.775 | 1.019 |
| 2.79 | 0.057 | 0.838 | 0.795 | 1.012 |
| 3.48 | 0.066 | 0.836 | 0.797 | 0.962 |

Hop 14 takes the ion from the site of atom 24 in cell [1 0 0] to that of atom 23. At the highest image its neighbours are Mg at 1.82, Mg at 1.84, Mg at 2.08, H at 2.15, H at 2.35, H at 2.37 Å.

| Path (Å) | x | y | z | Energy (eV) |
| --- | --- | --- | --- | --- |
| 0.00 | 1.092 | 0.201 | 0.728 | 0.233 |
| 0.35 | 1.061 | 0.222 | 0.733 | 0.286 |
| 0.70 | 1.010 | 0.261 | 0.740 | 0.500 |
| 1.04 | 0.955 | 0.306 | 0.746 | 0.768 |
| 1.39 | 0.901 | 0.350 | 0.754 | 0.944 |
| 1.74 | 0.853 | 0.387 | 0.763 | 1.006 |
| 2.10 | 0.825 | 0.406 | 0.775 | 1.023 |
| 2.77 | 0.795 | 0.429 | 0.795 | 1.010 |
| 3.45 | 0.789 | 0.435 | 0.798 | 0.964 |

Hop 15 takes the ion from the site of atom 24 in cell [0 1 0] to that of atom 7. At the highest image its neighbours are Mg at 1.82, Mg at 1.84, Mg at 2.08, H at 2.15, H at 2.35, H at 2.37 Å.

| Path (Å) | x | y | z | Energy (eV) |
| --- | --- | --- | --- | --- |
| 0.00 | 0.104 | 1.177 | 0.729 | 0.234 |
| 0.35 | 0.097 | 1.148 | 0.734 | 0.291 |
| 0.70 | 0.089 | 1.100 | 0.740 | 0.509 |
| 1.05 | 0.083 | 1.047 | 0.746 | 0.776 |
| 1.40 | 0.078 | 0.993 | 0.754 | 0.950 |
| 1.75 | 0.073 | 0.944 | 0.763 | 1.008 |
| 2.09 | 0.073 | 0.910 | 0.775 | 1.024 |
| 2.74 | 0.079 | 0.861 | 0.795 | 1.008 |
| 3.38 | 0.081 | 0.851 | 0.797 | 0.964 |

Hop 16 takes the ion from the site of atom 8 in cell [0 0 0] to that of atom 7. At the highest image its neighbours are Mg at 1.78, Mg at 1.78, Mg at 2.04, H at 2.28, H at 2.30, H at 2.30 Å.

| Path (Å) | x | y | z | Energy (eV) |
| --- | --- | --- | --- | --- |
| 0.00 | 0.387 | 0.553 | 0.729 | 0.235 |
| 0.50 | 0.323 | 0.616 | 0.733 | 0.406 |
| 1.00 | 0.244 | 0.692 | 0.739 | 0.761 |
| 1.50 | 0.180 | 0.752 | 0.752 | 0.994 |
| 2.00 | 0.144 | 0.781 | 0.770 | 1.088 |
| 2.33 | 0.132 | 0.789 | 0.783 | 1.038 |
| 2.64 | 0.122 | 0.796 | 0.793 | 0.989 |
| 2.97 | 0.114 | 0.804 | 0.796 | 1.002 |
| 3.29 | 0.103 | 0.814 | 0.797 | 0.963 |

Hop 17 takes the ion from the site of atom 24 in cell [0 0 0] to that of atom 15. At the highest image its neighbours are Mg at 1.78, Mg at 1.78, Mg at 2.04, H at 2.28, H at 2.30, H at 2.30 Å.

| Path (Å) | x | y | z | Energy (eV) |
| --- | --- | --- | --- | --- |
| 0.00 | 0.115 | 0.189 | 0.729 | 0.236 |
| 0.52 | 0.178 | 0.186 | 0.733 | 0.390 |
| 1.03 | 0.262 | 0.182 | 0.739 | 0.753 |
| 1.54 | 0.337 | 0.174 | 0.752 | 0.991 |
| 2.05 | 0.386 | 0.161 | 0.771 | 1.086 |
| 2.37 | 0.406 | 0.153 | 0.783 | 1.036 |
| 2.69 | 0.424 | 0.146 | 0.793 | 0.990 |
| 3.03 | 0.435 | 0.144 | 0.796 | 0.998 |
| 3.36 | 0.446 | 0.143 | 0.798 | 0.963 |

Hop 18 takes the ion from the site of atom 23 in cell [0 0 0] to that of atom 16. At the highest image its neighbours are Mg at 1.77, Mg at 1.77, Mg at 2.04, H at 2.29, H at 2.29, H at 2.29 Å.

| Path (Å) | x | y | z | Energy (eV) |
| --- | --- | --- | --- | --- |
| 0.00 | 0.774 | 0.472 | 0.797 | 0.962 |
| 0.61 | 0.771 | 0.499 | 0.792 | 0.990 |
| 1.20 | 0.764 | 0.543 | 0.769 | 1.089 |
| 1.53 | 0.760 | 0.575 | 0.757 | 1.039 |
| 1.85 | 0.757 | 0.617 | 0.746 | 0.925 |
| 2.19 | 0.754 | 0.670 | 0.738 | 0.760 |
| 2.53 | 0.753 | 0.728 | 0.734 | 0.529 |
| 2.88 | 0.752 | 0.785 | 0.732 | 0.296 |
| 3.23 | 0.751 | 0.824 | 0.729 | 0.233 |

Hop 19 takes the ion from the site of atom 16 in cell [0 0 0] to that of atom 6. At the highest image its neighbours are Mg at 1.99, Mg at 2.06, H at 2.48, H at 2.53, H at 2.56, H at 2.61 Å.

| Path (Å) | x | y | z | Energy (eV) |
| --- | --- | --- | --- | --- |
| 0.00 | 0.736 | 0.841 | 0.724 | 0.699 |
| 0.49 | 0.721 | 0.847 | 0.719 | 0.715 |
| 0.98 | 0.664 | 0.879 | 0.706 | 0.905 |
| 1.48 | 0.599 | 0.906 | 0.691 | 1.133 |
| 1.97 | 0.538 | 0.906 | 0.677 | 1.244 |
| 2.46 | 0.474 | 0.907 | 0.664 | 1.154 |
| 2.93 | 0.418 | 0.909 | 0.651 | 1.032 |
| 3.40 | 0.395 | 0.913 | 0.644 | 0.987 |
| 3.87 | 0.391 | 0.915 | 0.641 | 0.962 |

Hop 20 takes the ion from the site of atom 4 in cell [0 1 0] to that of atom 2. At the highest image its neighbours are Mg at 1.99, Mg at 2.06, H at 2.48, H at 2.53, H at 2.56, H at 2.62 Å.

| Path (Å) | x | y | z | Energy (eV) |
| --- | --- | --- | --- | --- |
| 0.00 | 0.268 | 1.161 | 0.224 | 0.701 |
| 0.48 | 0.263 | 1.153 | 0.220 | 0.714 |
| 0.98 | 0.237 | 1.134 | 0.206 | 0.903 |
| 1.49 | 0.214 | 1.099 | 0.191 | 1.139 |
| 2.00 | 0.218 | 1.041 | 0.177 | 1.244 |
| 2.49 | 0.222 | 0.982 | 0.163 | 1.144 |
| 2.98 | 0.225 | 0.927 | 0.150 | 1.028 |
| 3.49 | 0.223 | 0.918 | 0.144 | 0.985 |
| 3.99 | 0.222 | 0.916 | 0.141 | 0.963 |

Hop 21 takes the ion from the site of atom 12 in cell [0 0 0] to that of atom 2. At the highest image its neighbours are Mg at 1.99, Mg at 2.06, H at 2.49, H at 2.53, H at 2.55, H at 2.62 Å.

| Path (Å) | x | y | z | Energy (eV) |
| --- | --- | --- | --- | --- |
| 0.00 | 0.551 | 0.540 | 0.224 | 0.699 |
| 0.49 | 0.536 | 0.560 | 0.218 | 0.724 |
| 0.97 | 0.503 | 0.622 | 0.205 | 0.924 |
| 1.45 | 0.454 | 0.690 | 0.191 | 1.145 |
| 1.93 | 0.386 | 0.753 | 0.177 | 1.247 |
| 2.42 | 0.313 | 0.822 | 0.164 | 1.153 |
| 2.93 | 0.242 | 0.891 | 0.149 | 1.031 |
| 3.44 | 0.227 | 0.908 | 0.144 | 0.981 |
| 3.92 | 0.223 | 0.912 | 0.141 | 0.962 |

Hop 22 takes the ion from the site of atom 10 in cell [0 0 0] to that of atom 4. At the highest image its neighbours are Mg at 1.99, Mg at 2.06, H at 2.48, H at 2.53, H at 2.56, H at 2.61 Å.

| Path (Å) | x | y | z | Energy (eV) |
| --- | --- | --- | --- | --- |
| 0.00 | 0.553 | 0.248 | 0.141 | 0.963 |
| 0.48 | 0.551 | 0.246 | 0.144 | 0.989 |
| 0.94 | 0.533 | 0.242 | 0.150 | 1.031 |
| 1.42 | 0.479 | 0.239 | 0.164 | 1.152 |
| 1.90 | 0.415 | 0.239 | 0.177 | 1.245 |
| 2.39 | 0.355 | 0.239 | 0.191 | 1.138 |
| 2.88 | 0.316 | 0.213 | 0.205 | 0.912 |
| 3.37 | 0.292 | 0.181 | 0.219 | 0.718 |
| 3.86 | 0.282 | 0.174 | 0.224 | 0.699 |

Hop 23 takes the ion from the site of atom 24 in cell [0 1 0] to that of atom 6. At the highest image its neighbours are Mg at 1.99, Mg at 2.06, H at 2.48, H at 2.53, H at 2.55, H at 2.62 Å.

| Path (Å) | x | y | z | Energy (eV) |
| --- | --- | --- | --- | --- |
| 0.00 | 0.115 | 1.178 | 0.724 | 0.699 |
| 0.49 | 0.125 | 1.168 | 0.719 | 0.719 |
| 0.98 | 0.149 | 1.124 | 0.705 | 0.912 |
| 1.47 | 0.189 | 1.074 | 0.691 | 1.139 |
| 1.97 | 0.249 | 1.027 | 0.677 | 1.245 |
| 2.43 | 0.309 | 0.979 | 0.665 | 1.162 |
| 2.89 | 0.364 | 0.935 | 0.651 | 1.038 |
| 3.37 | 0.382 | 0.919 | 0.644 | 0.987 |
| 3.86 | 0.387 | 0.917 | 0.641 | 0.964 |

Hop 24 takes the ion from the site of atom 20 in cell [−1 0 0] to that of atom 2. At the highest image its neighbours are Mg at 1.99, Mg at 2.06, H at 2.48, H at 2.53, H at 2.56, H at 2.62 Å.

| Path (Å) | x | y | z | Energy (eV) |
| --- | --- | --- | --- | --- |
| 0.00 | -0.071 | 0.878 | 0.224 | 0.699 |
| 0.50 | -0.052 | 0.877 | 0.217 | 0.732 |
| 0.98 | -0.002 | 0.860 | 0.204 | 0.937 |
| 1.45 | 0.050 | 0.857 | 0.190 | 1.150 |
| 1.91 | 0.098 | 0.875 | 0.177 | 1.244 |
| 2.38 | 0.150 | 0.892 | 0.164 | 1.157 |
| 2.85 | 0.201 | 0.908 | 0.151 | 1.033 |
| 3.34 | 0.217 | 0.912 | 0.144 | 0.986 |
| 3.83 | 0.220 | 0.915 | 0.141 | 0.963 |

Hop 25 takes the ion from the site of atom 20 in cell [0 0 0] to that of atom 18. At the highest image its neighbours are Mg at 1.89, Mg at 2.11, H at 2.52, H at 2.53, H at 2.65, H at 2.66 Å.

| Path (Å) | x | y | z | Energy (eV) |
| --- | --- | --- | --- | --- |
| 0.00 | 0.916 | 0.844 | 0.226 | 0.761 |
| 0.42 | 0.915 | 0.836 | 0.222 | 0.788 |
| 0.84 | 0.913 | 0.810 | 0.210 | 0.970 |
| 1.26 | 0.909 | 0.774 | 0.197 | 1.215 |
| 1.69 | 0.904 | 0.734 | 0.185 | 1.304 |
| 2.23 | 0.899 | 0.674 | 0.170 | 1.202 |
| 2.76 | 0.894 | 0.614 | 0.156 | 1.020 |
| 3.30 | 0.892 | 0.583 | 0.149 | 1.000 |
| 3.86 | 0.890 | 0.579 | 0.145 | 0.963 |

Hop 26 takes the ion from the site of atom 18 in cell [−1 0 0] to that of atom 4. At the highest image its neighbours are Mg at 1.89, Mg at 2.13, H at 2.52, H at 2.52, H at 2.66, H at 2.66 Å.

| Path (Å) | x | y | z | Energy (eV) |
| --- | --- | --- | --- | --- |
| 0.00 | -0.109 | 0.578 | 0.145 | 0.964 |
| 0.55 | -0.097 | 0.564 | 0.149 | 0.997 |
| 1.08 | -0.059 | 0.523 | 0.157 | 1.029 |
| 1.61 | 0.016 | 0.444 | 0.171 | 1.215 |
| 2.13 | 0.088 | 0.368 | 0.185 | 1.307 |
| 2.55 | 0.140 | 0.312 | 0.197 | 1.216 |
| 2.96 | 0.187 | 0.261 | 0.210 | 0.974 |
| 3.38 | 0.223 | 0.219 | 0.222 | 0.790 |
| 3.79 | 0.236 | 0.204 | 0.226 | 0.763 |

Hop 27 takes the ion from the site of atom 18 in cell [0 0 0] to that of atom 12. At the highest image its neighbours are Mg at 1.89, Mg at 2.12, H at 2.52, H at 2.52, H at 2.65, H at 2.65 Å.

| Path (Å) | x | y | z | Energy (eV) |
| --- | --- | --- | --- | --- |
| 0.00 | 0.889 | 0.578 | 0.145 | 0.963 |
| 0.55 | 0.883 | 0.576 | 0.149 | 1.000 |
| 1.08 | 0.853 | 0.571 | 0.155 | 1.013 |
| 1.62 | 0.787 | 0.562 | 0.170 | 1.196 |
| 2.18 | 0.720 | 0.552 | 0.185 | 1.305 |
| 2.61 | 0.675 | 0.544 | 0.197 | 1.215 |
| 3.03 | 0.636 | 0.535 | 0.210 | 0.970 |
| 3.44 | 0.607 | 0.527 | 0.222 | 0.788 |
| 3.85 | 0.598 | 0.524 | 0.226 | 0.762 |

Hop 28 takes the ion from the site of atom 8 in cell [0 0 0] to that of atom 5. At the highest image its neighbours are Mg at 1.91, Mg at 1.91, H at 1.94, H at 1.95, Mg at 1.98, H at 2.01 Å.

| Path (Å) | x | y | z | Energy (eV) |
| --- | --- | --- | --- | --- |
| 0.00 | 0.396 | 0.545 | 0.723 | 0.007 |
| 0.47 | 0.409 | 0.532 | 0.727 | 0.046 |
| 0.95 | 0.416 | 0.521 | 0.740 | 0.262 |
| 1.43 | 0.423 | 0.507 | 0.760 | 0.915 |
| 1.92 | 0.428 | 0.494 | 0.781 | 1.805 |
| 2.40 | 0.432 | 0.484 | 0.802 | 2.420 |
| 3.00 | 0.441 | 0.466 | 0.828 | 1.552 |
| 3.61 | 0.453 | 0.448 | 0.847 | 1.060 |
| 4.22 | 0.455 | 0.445 | 0.851 | 0.963 |

Hop 29 takes the ion from the site of atom 12 in cell [0 0 0] to that of atom 9. At the highest image its neighbours are Mg at 1.92, Mg at 1.92, H at 1.93, H at 1.93, Mg at 1.99, H at 2.02 Å.

| Path (Å) | x | y | z | Energy (eV) |
| --- | --- | --- | --- | --- |
| 0.00 | 0.562 | 0.526 | 0.223 | 0.000 |
| 0.45 | 0.574 | 0.522 | 0.229 | 0.048 |
| 0.90 | 0.582 | 0.513 | 0.243 | 0.326 |
| 1.36 | 0.590 | 0.500 | 0.262 | 0.997 |
| 1.82 | 0.596 | 0.487 | 0.282 | 1.852 |
| 2.27 | 0.600 | 0.474 | 0.302 | 2.422 |
| 2.83 | 0.606 | 0.458 | 0.326 | 1.623 |
| 3.38 | 0.617 | 0.445 | 0.344 | 1.080 |
| 3.92 | 0.621 | 0.441 | 0.351 | 0.963 |

Hop 30 takes the ion from the site of atom 20 in cell [0 0 0] to that of atom 17. At the highest image its neighbours are Mg at 1.92, Mg at 1.92, H at 1.94, H at 1.94, Mg at 1.98, H at 2.02 Å.

| Path (Å) | x | y | z | Energy (eV) |
| --- | --- | --- | --- | --- |
| 0.00 | 0.916 | 0.880 | 0.223 | 0.007 |
| 0.48 | 0.917 | 0.867 | 0.227 | 0.049 |
| 0.95 | 0.921 | 0.855 | 0.241 | 0.276 |
| 1.43 | 0.928 | 0.841 | 0.260 | 0.930 |
| 1.91 | 0.935 | 0.828 | 0.281 | 1.818 |
| 2.38 | 0.942 | 0.817 | 0.302 | 2.420 |
| 2.97 | 0.951 | 0.800 | 0.327 | 1.566 |
| 3.56 | 0.957 | 0.784 | 0.345 | 1.066 |
| 4.16 | 0.958 | 0.778 | 0.351 | 0.963 |

Hop 31 takes the ion from the site of atom 19 in cell [1 0 0] to that of atom 3. At the highest image its neighbours are H at 1.68, H at 2.00, Ti at 2.02, H at 2.04, Mg at 2.05, Ti at 2.06 Å.

| Path (Å) | x | y | z | Energy (eV) |
| --- | --- | --- | --- | --- |
| 0.00 | 1.255 | 0.476 | 0.298 | 0.234 |
| 0.44 | 1.199 | 0.478 | 0.301 | 0.337 |
| 0.89 | 1.119 | 0.485 | 0.308 | 0.772 |
| 1.35 | 1.038 | 0.493 | 0.317 | 1.211 |
| 1.81 | 0.956 | 0.511 | 0.325 | 1.315 |
| 2.27 | 0.866 | 0.577 | 0.317 | 1.237 |
| 2.74 | 0.779 | 0.653 | 0.309 | 0.822 |
| 3.20 | 0.692 | 0.729 | 0.302 | 0.356 |
| 3.65 | 0.628 | 0.789 | 0.298 | 0.232 |

Hop 32 takes the ion from the site of atom 11 in cell [0 0 0] to that of atom 3. At the highest image its neighbours are H at 1.68, H at 1.98, Ti at 1.99, Mg at 2.06, H at 2.06, Ti at 2.09 Å.

| Path (Å) | x | y | z | Energy (eV) |
| --- | --- | --- | --- | --- |
| 0.00 | 0.942 | 0.162 | 0.298 | 0.234 |
| 0.48 | 0.937 | 0.225 | 0.302 | 0.366 |
| 0.95 | 0.927 | 0.307 | 0.309 | 0.848 |
| 1.42 | 0.915 | 0.387 | 0.318 | 1.257 |
| 1.89 | 0.888 | 0.472 | 0.325 | 1.321 |
| 2.33 | 0.826 | 0.558 | 0.317 | 1.205 |
| 2.77 | 0.757 | 0.643 | 0.309 | 0.783 |
| 3.22 | 0.683 | 0.729 | 0.301 | 0.344 |
| 3.67 | 0.628 | 0.790 | 0.298 | 0.234 |

Hop 33 takes the ion from the site of atom 19 in cell [1 0 0] to that of atom 11. At the highest image its neighbours are H at 1.68, H at 1.99, Ti at 2.01, H at 2.04, Mg at 2.05, Ti at 2.08 Å.

| Path (Å) | x | y | z | Energy (eV) |
| --- | --- | --- | --- | --- |
| 0.00 | 1.258 | 0.476 | 0.299 | 0.237 |
| 0.47 | 1.205 | 0.469 | 0.301 | 0.335 |
| 0.95 | 1.132 | 0.451 | 0.309 | 0.799 |
| 1.42 | 1.063 | 0.431 | 0.317 | 1.235 |
| 1.91 | 1.000 | 0.399 | 0.325 | 1.315 |
| 2.37 | 0.976 | 0.342 | 0.317 | 1.200 |
| 2.81 | 0.961 | 0.280 | 0.308 | 0.773 |
| 3.25 | 0.948 | 0.215 | 0.302 | 0.347 |
| 3.68 | 0.941 | 0.164 | 0.298 | 0.232 |

Hop 34 takes the ion from the site of atom 24 in cell [0 1 0] to that of atom 8. At the highest image its neighbours are Mg at 1.83, Mg at 2.01, H at 2.08, H at 2.23, Mg at 2.31, H at 2.46 Å.

| Path (Å) | x | y | z | Energy (eV) |
| --- | --- | --- | --- | --- |
| 0.00 | 0.102 | 1.194 | 0.726 | 0.963 |
| 1.05 | 0.072 | 1.217 | 0.724 | 0.978 |
| 2.10 | 0.055 | 1.239 | 0.723 | 0.954 |
| 3.18 | 0.085 | 1.212 | 0.724 | 1.027 |
| 4.27 | 0.134 | 1.075 | 0.720 | 1.396 |
| 5.36 | 0.174 | 0.869 | 0.717 | 1.870 |
| 6.04 | 0.257 | 0.731 | 0.719 | 1.681 |
| 6.72 | 0.357 | 0.603 | 0.723 | 1.140 |
| 7.40 | 0.400 | 0.539 | 0.726 | 0.964 |

Hop 35 takes the ion from the site of atom 16 in cell [−1 0 0] to that of atom 8. At the highest image its neighbours are Mg at 1.83, Mg at 2.01, H at 2.08, H at 2.23, Mg at 2.31, H at 2.46 Å.

| Path (Å) | x | y | z | Energy (eV) |
| --- | --- | --- | --- | --- |
| 0.00 | -0.253 | 0.839 | 0.726 | 0.963 |
| 0.57 | -0.239 | 0.829 | 0.726 | 1.002 |
| 1.13 | -0.144 | 0.811 | 0.720 | 1.348 |
| 1.70 | -0.038 | 0.794 | 0.717 | 1.725 |
| 2.29 | 0.073 | 0.770 | 0.718 | 1.868 |
| 2.83 | 0.184 | 0.707 | 0.719 | 1.753 |
| 3.39 | 0.290 | 0.625 | 0.721 | 1.361 |
| 3.96 | 0.387 | 0.546 | 0.726 | 1.001 |
| 4.55 | 0.403 | 0.541 | 0.726 | 0.962 |

Hop 36 takes the ion from the site of atom 20 in cell [−1 −1 0] to that of atom 4. At the highest image its neighbours are Mg at 1.83, Mg at 2.01, H at 2.08, H at 2.23, Mg at 2.31, H at 2.46 Å.

| Path (Å) | x | y | z | Energy (eV) |
| --- | --- | --- | --- | --- |
| 0.00 | -0.086 | -0.126 | 0.226 | 0.963 |
| 0.59 | -0.080 | -0.133 | 0.226 | 0.991 |
| 1.20 | -0.060 | -0.059 | 0.222 | 1.263 |
| 1.80 | -0.036 | 0.032 | 0.219 | 1.723 |
| 2.41 | 0.015 | 0.104 | 0.217 | 1.869 |
| 3.01 | 0.105 | 0.129 | 0.217 | 1.716 |
| 3.61 | 0.197 | 0.146 | 0.221 | 1.314 |
| 4.19 | 0.274 | 0.165 | 0.226 | 0.994 |
| 4.76 | 0.272 | 0.173 | 0.226 | 0.963 |

Hop 37 takes the ion from the site of atom 20 in cell [0 −1 0] to that of atom 12. At the highest image its neighbours are Mg at 1.83, Mg at 2.01, H at 2.08, H at 2.23, Mg at 2.31, H at 2.46 Å.

| Path (Å) | x | y | z | Energy (eV) |
| --- | --- | --- | --- | --- |
| 0.00 | 0.920 | -0.128 | 0.225 | 0.963 |
| 0.57 | 0.911 | -0.114 | 0.226 | 1.001 |
| 1.13 | 0.889 | -0.018 | 0.221 | 1.342 |
| 1.69 | 0.864 | 0.089 | 0.219 | 1.747 |
| 2.26 | 0.814 | 0.204 | 0.217 | 1.873 |
| 2.82 | 0.730 | 0.312 | 0.217 | 1.736 |
| 3.39 | 0.643 | 0.417 | 0.220 | 1.368 |
| 3.96 | 0.569 | 0.510 | 0.226 | 1.007 |
| 4.52 | 0.562 | 0.529 | 0.226 | 0.963 |

Hop 38 takes the ion from the site of atom 16 in cell [0 0 0] to that of atom 8. At the highest image its neighbours are Mg at 1.83, Mg at 2.01, H at 2.08, H at 2.23, Mg at 2.32, H at 2.46 Å.

| Path (Å) | x | y | z | Energy (eV) |
| --- | --- | --- | --- | --- |
| 0.00 | 0.753 | 0.841 | 0.726 | 0.963 |
| 0.59 | 0.747 | 0.848 | 0.726 | 0.991 |
| 1.20 | 0.724 | 0.780 | 0.722 | 1.259 |
| 1.81 | 0.698 | 0.693 | 0.719 | 1.724 |
| 2.42 | 0.646 | 0.623 | 0.717 | 1.870 |
| 3.01 | 0.557 | 0.599 | 0.717 | 1.719 |
| 3.59 | 0.469 | 0.577 | 0.720 | 1.328 |
| 4.17 | 0.396 | 0.551 | 0.726 | 0.996 |
| 4.73 | 0.395 | 0.542 | 0.726 | 0.962 |

Hop 39 takes the ion from the site of atom 20 in cell [−1 0 0] to that of atom 12. At the highest image its neighbours are Mg at 1.83, Mg at 2.01, H at 2.08, H at 2.23, Mg at 2.31, H at 2.45 Å.

| Path (Å) | x | y | z | Energy (eV) |
| --- | --- | --- | --- | --- |
| 0.00 | -0.087 | 0.880 | 0.225 | 0.963 |
| 0.58 | -0.073 | 0.878 | 0.226 | 0.998 |
| 1.16 | 0.023 | 0.805 | 0.220 | 1.341 |
| 1.75 | 0.131 | 0.718 | 0.217 | 1.728 |
| 2.33 | 0.243 | 0.629 | 0.217 | 1.872 |
| 2.91 | 0.359 | 0.578 | 0.219 | 1.741 |
| 3.48 | 0.467 | 0.552 | 0.222 | 1.323 |
| 4.05 | 0.562 | 0.529 | 0.226 | 0.996 |
| 4.64 | 0.570 | 0.522 | 0.226 | 0.963 |

Hop 40 takes the ion from the site of atom 21 in cell [0 0 0] to that of atom 5. At the highest image its neighbours are Ti at 1.81, Ti at 1.82, H at 1.89, Mg at 1.90, H at 1.96, H at 2.04 Å.

| Path (Å) | x | y | z | Energy (eV) |
| --- | --- | --- | --- | --- |
| 0.00 | 0.132 | 0.107 | 0.848 | 0.007 |
| 0.44 | 0.129 | 0.183 | 0.843 | 0.241 |
| 0.89 | 0.127 | 0.268 | 0.840 | 0.588 |
| 1.33 | 0.129 | 0.349 | 0.841 | 0.742 |
| 1.77 | 0.142 | 0.419 | 0.843 | 0.719 |
| 2.19 | 0.204 | 0.441 | 0.842 | 0.747 |
| 2.67 | 0.290 | 0.447 | 0.840 | 0.621 |
| 3.14 | 0.377 | 0.448 | 0.843 | 0.266 |
| 3.61 | 0.453 | 0.447 | 0.848 | 0.007 |

Hop 41 takes the ion from the site of atom 17 in cell [0 −1 0] to that of atom 1. At the highest image its neighbours are Ti at 1.81, Ti at 1.83, Mg at 1.90, H at 1.93, H at 1.93, H at 2.05 Å.

| Path (Å) | x | y | z | Energy (eV) |
| --- | --- | --- | --- | --- |
| 0.00 | 0.958 | -0.220 | 0.348 | 0.007 |
| 0.42 | 0.887 | -0.149 | 0.343 | 0.226 |
| 0.86 | 0.805 | -0.069 | 0.340 | 0.570 |
| 1.30 | 0.721 | 0.011 | 0.341 | 0.737 |
| 1.75 | 0.634 | 0.084 | 0.343 | 0.719 |
| 2.21 | 0.543 | 0.106 | 0.341 | 0.745 |
| 2.68 | 0.455 | 0.109 | 0.340 | 0.612 |
| 3.14 | 0.371 | 0.106 | 0.343 | 0.263 |
| 3.60 | 0.297 | 0.101 | 0.348 | 0.007 |

Hop 42 takes the ion from the site of atom 13 in cell [−1 0 0] to that of atom 5. At the highest image its neighbours are Ti at 1.81, Ti at 1.82, H at 1.89, Mg at 1.90, H at 1.96, H at 2.05 Å.

| Path (Å) | x | y | z | Energy (eV) |
| --- | --- | --- | --- | --- |
| 0.00 | -0.209 | 0.772 | 0.848 | 0.007 |
| 0.46 | -0.134 | 0.701 | 0.843 | 0.266 |
| 0.93 | -0.047 | 0.617 | 0.840 | 0.618 |
| 1.41 | 0.045 | 0.530 | 0.841 | 0.745 |
| 1.84 | 0.131 | 0.466 | 0.843 | 0.716 |
| 2.29 | 0.215 | 0.455 | 0.841 | 0.737 |
| 2.73 | 0.298 | 0.454 | 0.840 | 0.578 |
| 3.17 | 0.380 | 0.453 | 0.843 | 0.233 |
| 3.60 | 0.452 | 0.450 | 0.848 | 0.000 |

Hop 43 takes the ion from the site of atom 17 in cell [0 −1 0] to that of atom 9. At the highest image its neighbours are Ti at 1.81, Ti at 1.82, H at 1.89, Mg at 1.90, H at 1.95, H at 2.05 Å.

| Path (Å) | x | y | z | Energy (eV) |
| --- | --- | --- | --- | --- |
| 0.00 | 0.960 | -0.218 | 0.348 | 0.000 |
| 0.43 | 0.888 | -0.146 | 0.343 | 0.223 |
| 0.86 | 0.805 | -0.064 | 0.340 | 0.570 |
| 1.31 | 0.723 | 0.019 | 0.341 | 0.736 |
| 1.77 | 0.649 | 0.105 | 0.343 | 0.716 |
| 2.22 | 0.627 | 0.196 | 0.341 | 0.745 |
| 2.69 | 0.621 | 0.287 | 0.340 | 0.608 |
| 3.16 | 0.620 | 0.371 | 0.343 | 0.256 |
| 3.61 | 0.620 | 0.443 | 0.349 | 0.007 |

Hop 44 takes the ion from the site of atom 9 in cell [0 0 0] to that of atom 1. At the highest image its neighbours are Ti at 1.81, Ti at 1.83, Mg at 1.90, H at 1.93, H at 1.93, H at 2.04 Å.

| Path (Å) | x | y | z | Energy (eV) |
| --- | --- | --- | --- | --- |
| 0.00 | 0.617 | 0.445 | 0.348 | 0.007 |
| 0.47 | 0.616 | 0.370 | 0.342 | 0.272 |
| 0.94 | 0.616 | 0.284 | 0.340 | 0.622 |
| 1.41 | 0.615 | 0.198 | 0.341 | 0.746 |
| 1.87 | 0.592 | 0.129 | 0.343 | 0.720 |
| 2.32 | 0.517 | 0.118 | 0.341 | 0.736 |
| 2.76 | 0.437 | 0.114 | 0.340 | 0.565 |
| 3.20 | 0.360 | 0.111 | 0.343 | 0.217 |
| 3.62 | 0.295 | 0.105 | 0.348 | 0.000 |

Hop 45 takes the ion from the site of atom 17 in cell [−1 0 0] to that of atom 9. At the highest image its neighbours are Ti at 1.81, Ti at 1.83, Mg at 1.91, H at 1.93, H at 1.93, H at 2.05 Å.

| Path (Å) | x | y | z | Energy (eV) |
| --- | --- | --- | --- | --- |
| 0.00 | -0.042 | 0.780 | 0.348 | 0.001 |
| 0.46 | 0.032 | 0.782 | 0.343 | 0.255 |
| 0.91 | 0.116 | 0.781 | 0.340 | 0.603 |
| 1.36 | 0.201 | 0.776 | 0.341 | 0.742 |
| 1.79 | 0.286 | 0.758 | 0.343 | 0.716 |
| 2.21 | 0.368 | 0.694 | 0.342 | 0.745 |
| 2.69 | 0.456 | 0.608 | 0.340 | 0.610 |
| 3.15 | 0.542 | 0.520 | 0.343 | 0.259 |
| 3.61 | 0.619 | 0.441 | 0.348 | 0.007 |

Hop 46 takes the ion from the site of atom 10 in cell [0 1 0] to that of atom 2. At the highest image its neighbours are Mg at 1.83, H at 2.26, Mg at 2.31, Mg at 2.33, H at 2.34, N at 2.53 Å.

| Path (Å) | x | y | z | Energy (eV) |
| --- | --- | --- | --- | --- |
| 0.00 | 0.548 | 1.254 | 0.140 | 0.698 |
| 0.45 | 0.541 | 1.192 | 0.143 | 0.828 |
| 0.89 | 0.530 | 1.117 | 0.147 | 1.104 |
| 1.33 | 0.508 | 1.050 | 0.148 | 1.333 |
| 1.76 | 0.473 | 0.995 | 0.148 | 1.437 |
| 2.18 | 0.420 | 0.959 | 0.148 | 1.350 |
| 2.61 | 0.354 | 0.938 | 0.147 | 1.125 |
| 3.05 | 0.280 | 0.927 | 0.143 | 0.842 |
| 3.51 | 0.216 | 0.921 | 0.139 | 0.699 |

Hop 47 takes the ion from the site of atom 22 in cell [1 0 0] to that of atom 6. At the highest image its neighbours are Mg at 1.83, H at 2.25, Mg at 2.32, Mg at 2.32, H at 2.34, N at 2.53 Å.

| Path (Å) | x | y | z | Energy (eV) |
| --- | --- | --- | --- | --- |
| 0.00 | 1.054 | 0.588 | 0.639 | 0.700 |
| 0.43 | 0.985 | 0.594 | 0.643 | 0.836 |
| 0.87 | 0.904 | 0.604 | 0.647 | 1.110 |
| 1.30 | 0.816 | 0.625 | 0.648 | 1.340 |
| 1.73 | 0.725 | 0.661 | 0.648 | 1.438 |
| 2.17 | 0.633 | 0.717 | 0.648 | 1.337 |
| 2.60 | 0.545 | 0.784 | 0.647 | 1.105 |
| 3.04 | 0.460 | 0.858 | 0.643 | 0.829 |
| 3.48 | 0.389 | 0.921 | 0.640 | 0.698 |

Hop 48 takes the ion from the site of atom 22 in cell [0 1 0] to that of atom 6. At the highest image its neighbours are Mg at 1.83, H at 2.25, Mg at 2.33, Mg at 2.33, H at 2.34, N at 2.53 Å.

| Path (Å) | x | y | z | Energy (eV) |
| --- | --- | --- | --- | --- |
| 0.00 | 0.049 | 1.582 | 0.639 | 0.699 |
| 0.43 | 0.110 | 1.511 | 0.643 | 0.826 |
| 0.86 | 0.181 | 1.426 | 0.647 | 1.099 |
| 1.30 | 0.249 | 1.336 | 0.648 | 1.335 |
| 1.74 | 0.306 | 1.243 | 0.648 | 1.436 |
| 2.17 | 0.342 | 1.153 | 0.648 | 1.340 |
| 2.60 | 0.363 | 1.066 | 0.647 | 1.114 |
| 3.03 | 0.375 | 0.985 | 0.643 | 0.839 |
| 3.48 | 0.383 | 0.915 | 0.640 | 0.698 |

A hop's forward barrier is its saddle less its start, and its backward one the saddle less its end. The last column is the furthest that any other atom ends from where it began, which is large when the hop rearranges its surroundings.

| Hop | Length (Å) | Start (eV) | Saddle (eV) | End (eV) | Forward (eV) | Back (eV) | Steps | Others move (Å) |
| --- | --- | --- | --- | --- | --- | --- | --- | --- |
| 1 | 2.04 | 0.007 | 0.395 | 0.232 | 0.388 | 0.163 | 103 | 0.14 |
| 2 | 2.04 | 0.235 | 0.386 | 0.000 | 0.152 | 0.386 | 111 | 0.14 |
| 3 | 2.04 | 0.007 | 0.395 | 0.232 | 0.388 | 0.163 | 135 | 0.14 |
| 4 | 2.04 | 0.000 | 0.385 | 0.235 | 0.385 | 0.150 | 114 | 0.14 |
| 5 | 2.04 | 0.235 | 0.396 | 0.007 | 0.161 | 0.389 | 123 | 0.14 |
| 6 | 2.04 | 0.007 | 0.397 | 0.234 | 0.390 | 0.163 | 96 | 0.14 |
| 7 | 2.15 | 0.234 | 0.364 | 0.008 | 0.130 | 0.357 | 46 | 0.15 |
| 8 | 2.15 | 0.007 | 0.367 | 0.234 | 0.361 | 0.133 | 57 | 0.15 |
| 9 | 2.15 | 0.001 | 0.357 | 0.232 | 0.357 | 0.125 | 57 | 0.15 |
| 10 | 2.40 | 0.963 | 1.021 | 0.232 | 0.058 | 0.788 | 51 | 0.17 |
| 11 | 2.40 | 0.963 | 1.019 | 0.234 | 0.055 | 0.784 | 55 | 0.18 |
| 12 | 2.40 | 0.234 | 1.023 | 0.963 | 0.789 | 0.061 | 53 | 0.18 |
| 13 | 2.40 | 0.235 | 1.019 | 0.962 | 0.784 | 0.057 | 70 | 0.17 |
| 14 | 2.40 | 0.233 | 1.023 | 0.964 | 0.790 | 0.060 | 55 | 0.17 |
| 15 | 2.40 | 0.234 | 1.024 | 0.964 | 0.790 | 0.061 | 51 | 0.18 |
| 16 | 2.41 | 0.235 | 1.088 | 0.963 | 0.854 | 0.126 | 104 | 0.17 |
| 17 | 2.41 | 0.236 | 1.086 | 0.963 | 0.849 | 0.123 | 85 | 0.17 |
| 18 | 2.41 | 0.962 | 1.089 | 0.233 | 0.127 | 0.856 | 56 | 0.17 |
| 19 | 2.58 | 0.699 | 1.244 | 0.962 | 0.544 | 0.282 | 73 | 0.16 |
| 20 | 2.58 | 0.701 | 1.244 | 0.963 | 0.543 | 0.282 | 62 | 0.16 |
| 21 | 2.58 | 0.699 | 1.247 | 0.962 | 0.549 | 0.285 | 60 | 0.16 |
| 22 | 2.58 | 0.963 | 1.245 | 0.699 | 0.282 | 0.546 | 71 | 0.16 |
| 23 | 2.58 | 0.699 | 1.245 | 0.964 | 0.546 | 0.281 | 109 | 0.16 |
| 24 | 2.58 | 0.699 | 1.244 | 0.963 | 0.544 | 0.281 | 53 | 0.16 |
| 25 | 2.60 | 0.761 | 1.304 | 0.963 | 0.543 | 0.342 | 66 | 0.72 |
| 26 | 2.60 | 0.964 | 1.307 | 0.763 | 0.344 | 0.544 | 60 | 0.72 |
| 27 | 2.60 | 0.963 | 1.305 | 0.762 | 0.342 | 0.543 | 65 | 0.73 |
| 28 | 2.77 | 0.007 | 2.420 | 0.963 | 2.413 | 1.457 | 84 | 0.17 |
| 29 | 2.77 | 0.000 | 2.422 | 0.963 | 2.421 | 1.459 | 70 | 0.16 |
| 30 | 2.77 | 0.007 | 2.420 | 0.963 | 2.413 | 1.457 | 70 | 0.17 |
| 31 | 2.80 | 0.234 | 1.315 | 0.232 | 1.081 | 1.083 | 40 | 0.20 |
| 32 | 2.80 | 0.234 | 1.321 | 0.234 | 1.087 | 1.087 | 52 | 0.20 |
| 33 | 2.80 | 0.237 | 1.315 | 0.232 | 1.078 | 1.083 | 52 | 0.19 |
| 34 | 2.93 | 0.963 | 1.870 | 0.964 | 0.907 | 0.906 | 208 | 0.17 |
| 35 | 2.93 | 0.963 | 1.868 | 0.962 | 0.905 | 0.906 | 70 | 0.17 |
| 36 | 2.93 | 0.963 | 1.869 | 0.963 | 0.907 | 0.907 | 69 | 0.16 |
| 37 | 2.93 | 0.963 | 1.873 | 0.963 | 0.910 | 0.910 | 75 | 0.16 |
| 38 | 2.93 | 0.963 | 1.870 | 0.962 | 0.907 | 0.908 | 68 | 0.16 |
| 39 | 2.93 | 0.963 | 1.872 | 0.963 | 0.909 | 0.909 | 64 | 0.16 |
| 40 | 2.99 | 0.007 | 0.747 | 0.007 | 0.740 | 0.740 | 44 | 0.18 |
| 41 | 2.99 | 0.007 | 0.745 | 0.007 | 0.738 | 0.738 | 39 | 0.19 |
| 42 | 2.99 | 0.007 | 0.745 | 0.000 | 0.738 | 0.745 | 46 | 0.18 |
| 43 | 2.99 | 0.000 | 0.745 | 0.007 | 0.745 | 0.738 | 42 | 0.18 |
| 44 | 2.99 | 0.007 | 0.746 | 0.000 | 0.739 | 0.746 | 39 | 0.18 |
| 45 | 2.99 | 0.001 | 0.745 | 0.007 | 0.744 | 0.738 | 56 | 0.17 |
| 46 | 3.01 | 0.698 | 1.437 | 0.699 | 0.738 | 0.738 | 53 | 0.23 |
| 47 | 3.01 | 0.700 | 1.438 | 0.698 | 0.738 | 0.739 | 46 | 0.23 |
| 48 | 3.02 | 0.699 | 1.436 | 0.698 | 0.737 | 0.738 | 46 | 0.23 |

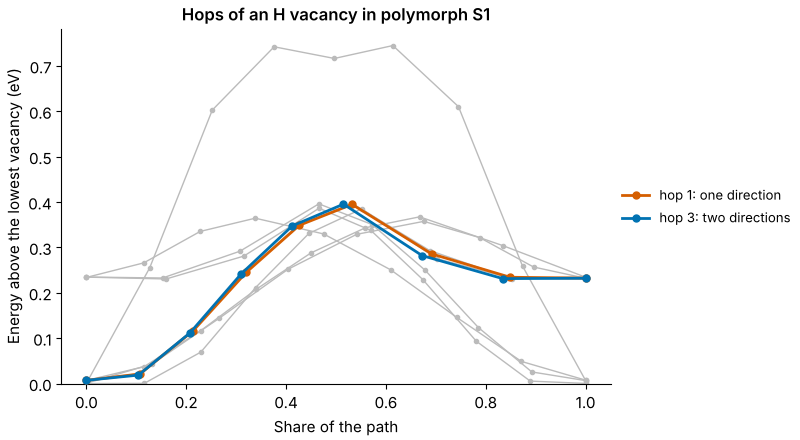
The energy along the ten lowest hops of an H vacancy in polymorph S1, with a point for each image of the band. The coloured ones are those that first open a way across the crystal.

The ends also give a vacancy's energy on each kind of site. Where the lowest and highest differ, the vacancy can relax in more than one way.

| Atoms | Lowest end (eV) | Highest end (eV) |
| --- | --- | --- |
| 9 and 13 | 0.000 | 0.001 |
| 17 and 21 | 0.007 | 0.008 |
| 1 and 5 | 0.007 | 0.007 |
| 19 and 23 | 0.232 | 0.233 |
| 11 and 15 | 0.234 | 0.237 |
| 3 and 7 | 0.234 | 0.235 |
| 2 and 22 | 0.698 | 0.701 |
| 6 and 10 | 0.699 | 0.700 |
| 14 and 18 | 0.761 | 0.763 |
| 12 and 16 | 0.962 | 0.963 |
| 4 and 8 | 0.963 | 0.964 |
| 20 and 24 | 0.963 | 0.964 |

An easy hop may only rattle a vacancy between two sites. So the hops and their copies under the symmetry were added in order of their saddles, until they joined a site to its own image in another cell. That saddle, measured from the lowest vacancy, is the barrier to crossing the crystal.

| Crosses | Barrier (eV) | Set by hop |
| --- | --- | --- |
| along [1 −1 0] | 0.395 | 1 |
| within the (0 0 1) planes | 0.395 | 3 |

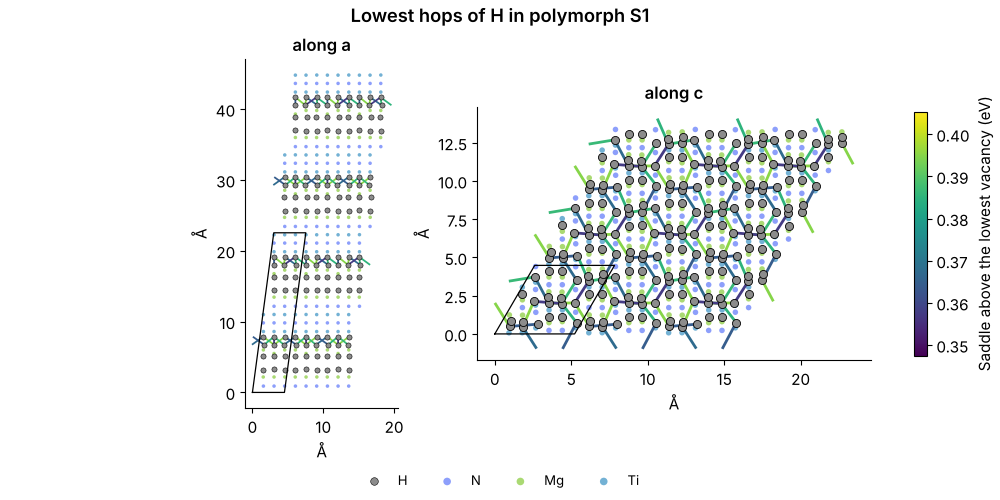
The H sites of polymorph S1 (outlined) and the hops between them whose saddles lie at most 0.40 eV above the lowest vacancy, drawn as straight lines and coloured by that height. They cross the crystal within the (0 0 1) planes. The black outline is the smallest cell (a, b, c = 5.22, 5.22, 22.74 Å; α, β, γ = 83°, 90°, 60°), whose axes needn't be the conventional cell's. Hops that overlap in projection may lie at different depths.

A vacancy's strain and charge reach its images, so the limiting hops were found again in 4×4×1 cells (960 sites, 17.9 Å wide). The largest of the changes in a hop's forward barrier, its backward barrier and its saddle's height above the band's lowest point is taken as the error, or 0.01 eV if it's less.

| Hop | The band's energies in the larger box (eV) | Forward and back there (eV) | In the first box (eV) |
| --- | --- | --- | --- |
| 1 | 0.000, 0.013, 0.107, 0.238, 0.344, 0.392, 0.297, 0.224, 0.235 | 0.392, 0.157 | 0.388, 0.163 |
| 3 | 0.000, 0.015, 0.112, 0.242, 0.345, 0.392, 0.270, 0.230, 0.234 | 0.392, 0.157 | 0.388, 0.163 |

An H vacancy crosses the crystal along [1 −1 0] over 0.39 ± 0.01 eV and within the (0 0 1) planes over 0.40 ± 0.01 eV. The error is the change in the limiting hop's own barrier in a larger box,
  though a way in more directions may need an earlier row's hop too, and share its error. It leaves out any change in that hop's height above the lowest vacancy, and the potential's own error. No chain of the hops tried crosses it in the third direction.

With no vacancies put in, the molecular dynamics of the perfect crystal resolved a D for H at 1325 K (only as an upper limit at 1325 K). At 1325 K it was at most 3.3 × 10⁻⁶ cm²/s, with 54 of 144 atoms beyond 2 Å and 1 beyond 6 Å. Of the other atoms 0% went beyond 2 Å.

### Hops of an Mg vacancy

Taking out one Mg ion leaves a cell of charge -2, by the nominal charges, and that was given to the potential. The box was 2×3×1 cells, with 360 sites and a width of 9.0 Å. All energies are differences at one charge. In Cc the cell's 12 Mg sites are of 6 kinds, with 90 distinct hops of up to 6.5 Å. The shortest, and any others needed to join the sites, were calculated, 36 in all. A longer hop, or a way through another element's sites, can be easier, so the barriers below are upper bounds in that respect.

For each hop both ends were relaxed, and a band of seven images between them was relaxed with its highest image climbing to the saddle, until no nudged force was over 0.03 eV/Å. Each band follows, with the moving ion's fractional coordinates. Energies are measured from the lowest point of all the bands, which is the vacancy's lowest form and can lie between two sites. A band can settle on a ridge or fail to converge, so those that failed, and those within 0.25 eV of the highest crossing, were tried twice more from other starts. The lowest is kept.

Hop 1 takes the ion from the site of atom 48 in cell [0 0 0] to that of atom 40. At the highest image its neighbours are H at 1.73, N at 2.03, H at 2.04, H at 2.04, Mg at 2.58, H at 2.70 Å.

| Path (Å) | x | y | z | Energy (eV) |
| --- | --- | --- | --- | --- |
| 0.00 | 0.048 | 0.284 | 0.599 | 1.339 |
| 0.62 | 0.058 | 0.295 | 0.599 | 1.379 |
| 1.24 | 0.105 | 0.325 | 0.606 | 1.791 |
| 1.84 | 0.185 | 0.348 | 0.615 | 2.358 |
| 2.43 | 0.268 | 0.378 | 0.621 | 2.489 |
| 3.13 | 0.303 | 0.481 | 0.613 | 2.269 |
| 3.83 | 0.339 | 0.569 | 0.603 | 1.619 |
| 4.55 | 0.363 | 0.598 | 0.599 | 1.394 |
| 5.27 | 0.368 | 0.605 | 0.599 | 1.338 |

Hop 2 takes the ion from the site of atom 46 in cell [0 −1 0] to that of atom 42. At the highest image its neighbours are H at 1.73, N at 2.02, H at 2.03, H at 2.04, Mg at 2.57, H at 2.72 Å.

| Path (Å) | x | y | z | Energy (eV) |
| --- | --- | --- | --- | --- |
| 0.00 | 0.867 | -0.043 | 0.099 | 1.346 |
| 0.63 | 0.857 | -0.023 | 0.099 | 1.398 |
| 1.25 | 0.827 | 0.044 | 0.105 | 1.763 |
| 1.86 | 0.800 | 0.146 | 0.114 | 2.331 |
| 2.47 | 0.768 | 0.259 | 0.121 | 2.475 |
| 3.12 | 0.675 | 0.391 | 0.114 | 2.313 |
| 3.78 | 0.591 | 0.513 | 0.104 | 1.696 |
| 4.45 | 0.555 | 0.582 | 0.099 | 1.400 |
| 5.13 | 0.547 | 0.598 | 0.098 | 1.327 |

Hop 3 takes the ion from the site of atom 44 in cell [0 0 0] to that of atom 40. At the highest image its neighbours are H at 1.73, N at 2.02, H at 2.03, H at 2.04, Mg at 2.58, H at 2.71 Å.

| Path (Å) | x | y | z | Energy (eV) |
| --- | --- | --- | --- | --- |
| 0.00 | 0.702 | 0.936 | 0.598 | 1.339 |
| 0.68 | 0.695 | 0.929 | 0.599 | 1.371 |
| 1.36 | 0.665 | 0.891 | 0.604 | 1.687 |
| 2.04 | 0.632 | 0.805 | 0.613 | 2.333 |
| 2.70 | 0.598 | 0.708 | 0.621 | 2.513 |
| 3.36 | 0.503 | 0.678 | 0.613 | 2.319 |
| 4.03 | 0.420 | 0.649 | 0.604 | 1.671 |
| 4.72 | 0.386 | 0.622 | 0.599 | 1.373 |
| 5.42 | 0.378 | 0.616 | 0.599 | 1.339 |

Hop 4 takes the ion from the site of atom 46 in cell [0 −1 0] to that of atom 38. At the highest image its neighbours are H at 1.74, H at 2.02, N at 2.02, H at 2.05, Mg at 2.58, H at 2.70 Å.

| Path (Å) | x | y | z | Energy (eV) |
| --- | --- | --- | --- | --- |
| 0.00 | 0.864 | -0.051 | 0.099 | 1.341 |
| 0.70 | 0.853 | -0.046 | 0.099 | 1.365 |
| 1.39 | 0.800 | -0.023 | 0.103 | 1.616 |
| 2.08 | 0.686 | 0.009 | 0.113 | 2.271 |
| 2.77 | 0.556 | 0.039 | 0.121 | 2.499 |
| 3.45 | 0.420 | 0.139 | 0.113 | 2.317 |
| 4.15 | 0.297 | 0.227 | 0.104 | 1.654 |
| 4.85 | 0.232 | 0.263 | 0.099 | 1.356 |
| 5.55 | 0.220 | 0.270 | 0.099 | 1.326 |

Hop 5 takes the ion from the site of atom 42 in cell [0 −1 0] to that of atom 38. At the highest image its neighbours are H at 1.74, H at 2.02, N at 2.02, H at 2.04, Mg at 2.57, H at 2.72 Å.

| Path (Å) | x | y | z | Energy (eV) |
| --- | --- | --- | --- | --- |
| 0.00 | 0.534 | -0.379 | 0.099 | 1.339 |
| 0.69 | 0.529 | -0.366 | 0.099 | 1.406 |
| 1.38 | 0.499 | -0.303 | 0.104 | 1.695 |
| 2.05 | 0.466 | -0.192 | 0.114 | 2.324 |
| 2.71 | 0.431 | -0.067 | 0.121 | 2.485 |
| 3.32 | 0.344 | 0.056 | 0.114 | 2.329 |
| 3.93 | 0.264 | 0.168 | 0.105 | 1.751 |
| 4.55 | 0.225 | 0.241 | 0.099 | 1.396 |
| 5.16 | 0.216 | 0.261 | 0.098 | 1.350 |

Hop 6 takes the ion from the site of atom 48 in cell [1 0 0] to that of atom 44. At the highest image its neighbours are H at 1.74, N at 2.02, H at 2.03, H at 2.03, Mg at 2.57, H at 2.72 Å.

| Path (Å) | x | y | z | Energy (eV) |
| --- | --- | --- | --- | --- |
| 0.00 | 1.036 | 0.288 | 0.599 | 1.338 |
| 0.68 | 1.028 | 0.302 | 0.599 | 1.411 |
| 1.36 | 0.995 | 0.365 | 0.604 | 1.701 |
| 2.02 | 0.918 | 0.473 | 0.614 | 2.312 |
| 2.66 | 0.830 | 0.594 | 0.621 | 2.475 |
| 3.26 | 0.794 | 0.715 | 0.614 | 2.341 |
| 3.86 | 0.762 | 0.827 | 0.606 | 1.781 |
| 4.47 | 0.727 | 0.905 | 0.599 | 1.398 |
| 5.08 | 0.716 | 0.927 | 0.598 | 1.339 |

Hop 7 takes the ion from the site of atom 41 in cell [0 0 0] to that of atom 37. At the highest image its neighbours are H at 1.71, H at 1.85, H at 1.97, H at 1.99, H at 2.25, Mg at 2.70 Å. The tries that converged had saddles at 0.558, 0.556 and 0.555 eV.

| Path (Å) | x | y | z | Energy (eV) |
| --- | --- | --- | --- | --- |
| 0.00 | 0.583 | 0.196 | 0.260 | 0.002 |
| 0.61 | 0.570 | 0.215 | 0.248 | 0.034 |
| 1.22 | 0.525 | 0.276 | 0.231 | 0.210 |
| 1.83 | 0.434 | 0.384 | 0.221 | 0.537 |
| 2.42 | 0.347 | 0.492 | 0.212 | 0.496 |
| 3.00 | 0.307 | 0.559 | 0.210 | 0.477 |
| 3.57 | 0.293 | 0.643 | 0.219 | 0.555 |
| 4.53 | 0.277 | 0.786 | 0.236 | 0.124 |
| 5.48 | 0.278 | 0.806 | 0.260 | 0.002 |

Hop 8 takes the ion from the site of atom 47 in cell [0 0 0] to that of atom 39. At the highest image its neighbours are H at 1.71, H at 1.85, H at 1.96, H at 1.99, H at 2.27, Mg at 2.70 Å. The tries that converged had saddles at 0.600, 0.597 and 0.600 eV.

| Path (Å) | x | y | z | Energy (eV) |
| --- | --- | --- | --- | --- |
| 0.00 | 0.108 | 0.513 | 0.760 | 0.001 |
| 0.71 | 0.106 | 0.540 | 0.742 | 0.064 |
| 1.43 | 0.116 | 0.622 | 0.726 | 0.385 |
| 2.15 | 0.132 | 0.738 | 0.715 | 0.561 |
| 2.87 | 0.154 | 0.803 | 0.708 | 0.502 |
| 3.57 | 0.243 | 0.814 | 0.719 | 0.597 |
| 4.24 | 0.347 | 0.824 | 0.729 | 0.286 |
| 4.89 | 0.404 | 0.826 | 0.745 | 0.046 |
| 5.54 | 0.419 | 0.819 | 0.760 | 0.001 |

Hop 9 takes the ion from the site of atom 47 in cell [0 1 0] to that of atom 39. At the highest image its neighbours are H at 1.71, H at 1.85, H at 1.96, H at 2.00, H at 2.23, Mg at 2.69 Å. The tries that converged had saddles at 0.556, 1.099 and 0.556 eV.

| Path (Å) | x | y | z | Energy (eV) |
| --- | --- | --- | --- | --- |
| 0.00 | 0.107 | 1.473 | 0.760 | 0.001 |
| 0.73 | 0.116 | 1.466 | 0.742 | 0.066 |
| 1.45 | 0.184 | 1.387 | 0.726 | 0.395 |
| 2.16 | 0.288 | 1.268 | 0.716 | 0.539 |
| 2.87 | 0.344 | 1.196 | 0.708 | 0.467 |
| 3.58 | 0.368 | 1.085 | 0.719 | 0.556 |
| 4.23 | 0.386 | 0.965 | 0.729 | 0.288 |
| 4.88 | 0.404 | 0.887 | 0.746 | 0.047 |
| 5.56 | 0.412 | 0.863 | 0.760 | 0.004 |

Hop 10 takes the ion from the site of atom 42 in cell [−1 0 0] to that of atom 38. At the highest image its neighbours are H at 1.74, N at 2.02, H at 2.03, H at 2.04, Mg at 2.57, H at 2.73 Å.

| Path (Å) | x | y | z | Energy (eV) |
| --- | --- | --- | --- | --- |
| 0.00 | -0.450 | 0.605 | 0.098 | 1.339 |
| 0.75 | -0.441 | 0.600 | 0.099 | 1.372 |
| 1.50 | -0.393 | 0.574 | 0.102 | 1.578 |
| 2.26 | -0.264 | 0.486 | 0.112 | 2.263 |
| 3.01 | -0.116 | 0.376 | 0.120 | 2.512 |
| 3.75 | 0.024 | 0.343 | 0.112 | 2.245 |
| 4.51 | 0.146 | 0.306 | 0.102 | 1.546 |
| 5.28 | 0.191 | 0.284 | 0.099 | 1.350 |
| 6.06 | 0.199 | 0.282 | 0.098 | 1.349 |

Hop 11 takes the ion from the site of atom 46 in cell [0 0 0] to that of atom 42. At the highest image its neighbours are H at 1.74, N at 2.02, H at 2.03, H at 2.04, Mg at 2.57, H at 2.73 Å.

| Path (Å) | x | y | z | Energy (eV) |
| --- | --- | --- | --- | --- |
| 0.00 | 0.871 | 0.937 | 0.098 | 1.349 |
| 0.80 | 0.867 | 0.935 | 0.099 | 1.343 |
| 1.59 | 0.849 | 0.914 | 0.101 | 1.490 |
| 2.38 | 0.773 | 0.861 | 0.111 | 2.186 |
| 3.17 | 0.665 | 0.814 | 0.120 | 2.495 |
| 3.95 | 0.620 | 0.712 | 0.111 | 2.225 |
| 4.73 | 0.570 | 0.637 | 0.101 | 1.530 |
| 5.51 | 0.549 | 0.618 | 0.099 | 1.342 |
| 6.29 | 0.545 | 0.614 | 0.098 | 1.327 |

Hop 12 takes the ion from the site of atom 48 in cell [1 0 0] to that of atom 40. At the highest image its neighbours are H at 1.74, N at 2.02, H at 2.03, H at 2.04, Mg at 2.57, H at 2.72 Å.

| Path (Å) | x | y | z | Energy (eV) |
| --- | --- | --- | --- | --- |
| 0.00 | 1.032 | 0.280 | 0.598 | 1.339 |
| 0.79 | 1.025 | 0.284 | 0.599 | 1.358 |
| 1.57 | 0.990 | 0.301 | 0.601 | 1.524 |
| 2.35 | 0.866 | 0.374 | 0.611 | 2.199 |
| 3.14 | 0.718 | 0.478 | 0.620 | 2.492 |
| 3.95 | 0.559 | 0.527 | 0.611 | 2.186 |
| 4.76 | 0.427 | 0.582 | 0.600 | 1.473 |
| 5.57 | 0.389 | 0.602 | 0.598 | 1.329 |
| 6.38 | 0.383 | 0.604 | 0.598 | 1.337 |

Hop 13 takes the ion from the site of atom 45 in cell [0 0 0] to that of atom 41. At the highest image its neighbours are H at 1.71, H at 1.85, H at 1.96, H at 1.99, H at 2.25, H at 2.68 Å. The tries that converged had saddles at 0.601, 0.597 and 0.597 eV.

| Path (Å) | x | y | z | Energy (eV) |
| --- | --- | --- | --- | --- |
| 0.00 | 0.915 | 0.490 | 0.259 | 0.003 |
| 0.73 | 0.904 | 0.485 | 0.241 | 0.079 |
| 1.46 | 0.882 | 0.418 | 0.225 | 0.429 |
| 2.17 | 0.859 | 0.319 | 0.214 | 0.558 |
| 2.87 | 0.842 | 0.273 | 0.208 | 0.496 |
| 3.57 | 0.760 | 0.244 | 0.219 | 0.597 |
| 4.23 | 0.662 | 0.221 | 0.228 | 0.315 |
| 4.90 | 0.611 | 0.196 | 0.245 | 0.047 |
| 5.56 | 0.604 | 0.184 | 0.260 | 0.003 |

Hop 14 takes the ion from the site of atom 45 in cell [0 0 0] to that of atom 37. At the highest image its neighbours are H at 1.71, H at 1.85, H at 1.97, H at 1.99, H at 2.27, Mg at 2.70 Å. The tries that converged had saddles at 0.607, 0.599 and 0.599 eV.

| Path (Å) | x | y | z | Energy (eV) |
| --- | --- | --- | --- | --- |
| 0.00 | 0.904 | 0.513 | 0.259 | 0.001 |
| 0.72 | 0.876 | 0.542 | 0.241 | 0.075 |
| 1.44 | 0.779 | 0.628 | 0.226 | 0.420 |
| 2.16 | 0.647 | 0.744 | 0.215 | 0.563 |
| 2.88 | 0.573 | 0.802 | 0.208 | 0.501 |
| 3.59 | 0.468 | 0.815 | 0.219 | 0.599 |
| 4.27 | 0.353 | 0.825 | 0.229 | 0.284 |
| 4.94 | 0.294 | 0.826 | 0.246 | 0.041 |
| 5.59 | 0.286 | 0.819 | 0.260 | 0.004 |

Hop 15 takes the ion from the site of atom 43 in cell [0 0 0] to that of atom 39. At the highest image its neighbours are H at 1.71, H at 1.86, H at 1.97, H at 2.00, H at 2.23, H at 2.67 Å. The tries that converged had saddles at 0.559, 0.557 and 0.557 eV.

| Path (Å) | x | y | z | Energy (eV) |
| --- | --- | --- | --- | --- |
| 0.00 | 0.745 | 0.198 | 0.758 | 0.004 |
| 0.81 | 0.733 | 0.232 | 0.742 | 0.073 |
| 1.61 | 0.709 | 0.348 | 0.724 | 0.447 |
| 2.40 | 0.682 | 0.496 | 0.712 | 0.514 |
| 3.17 | 0.681 | 0.527 | 0.707 | 0.466 |
| 3.94 | 0.596 | 0.633 | 0.719 | 0.557 |
| 4.61 | 0.499 | 0.743 | 0.728 | 0.297 |
| 5.27 | 0.448 | 0.801 | 0.745 | 0.048 |
| 5.92 | 0.440 | 0.807 | 0.760 | 0.002 |

Hop 16 takes the ion from the site of atom 47 in cell [0 0 0] to that of atom 43. At the highest image its neighbours are H at 1.71, H at 1.85, H at 1.96, H at 1.99, H at 2.27, Mg at 2.70 Å. The tries that converged had saddles at 0.602, 0.598 and 0.599 eV.

| Path (Å) | x | y | z | Energy (eV) |
| --- | --- | --- | --- | --- |
| 0.00 | 0.119 | 0.490 | 0.760 | 0.003 |
| 0.75 | 0.129 | 0.489 | 0.744 | 0.057 |
| 1.50 | 0.206 | 0.433 | 0.727 | 0.370 |
| 2.28 | 0.339 | 0.325 | 0.716 | 0.574 |
| 3.07 | 0.411 | 0.272 | 0.707 | 0.498 |
| 3.86 | 0.531 | 0.242 | 0.720 | 0.598 |
| 4.48 | 0.642 | 0.222 | 0.729 | 0.314 |
| 5.12 | 0.717 | 0.198 | 0.743 | 0.056 |
| 5.77 | 0.737 | 0.185 | 0.759 | 0.001 |

Hop 17 takes the ion from the site of atom 45 in cell [−1 0 0] to that of atom 37. At the highest image its neighbours are H at 1.71, H at 1.85, H at 1.96, H at 1.99, H at 2.27, Mg at 2.70 Å. The tries that converged had saddles at 0.600, 0.599 and 0.599 eV.

| Path (Å) | x | y | z | Energy (eV) |
| --- | --- | --- | --- | --- |
| 0.00 | -0.063 | 0.519 | 0.258 | 0.004 |
| 0.62 | -0.056 | 0.532 | 0.243 | 0.056 |
| 1.25 | -0.005 | 0.555 | 0.229 | 0.311 |
| 1.89 | 0.088 | 0.577 | 0.219 | 0.599 |
| 2.59 | 0.169 | 0.603 | 0.208 | 0.503 |
| 3.30 | 0.195 | 0.660 | 0.216 | 0.564 |
| 4.02 | 0.218 | 0.761 | 0.226 | 0.380 |
| 4.73 | 0.238 | 0.820 | 0.242 | 0.063 |
| 5.44 | 0.249 | 0.823 | 0.260 | 0.002 |

Hop 18 takes the ion from the site of atom 43 in cell [−1 1 0] to that of atom 39. At the highest image its neighbours are H at 1.71, H at 1.85, H at 1.96, H at 1.99, H at 2.26, Mg at 2.69 Å. The tries that converged had saddles at 0.601, 0.600 and 0.601 eV.

| Path (Å) | x | y | z | Energy (eV) |
| --- | --- | --- | --- | --- |
| 0.00 | -0.214 | 1.157 | 0.759 | 0.002 |
| 0.75 | -0.198 | 1.152 | 0.740 | 0.082 |
| 1.49 | -0.105 | 1.081 | 0.724 | 0.452 |
| 2.22 | 0.019 | 0.980 | 0.713 | 0.558 |
| 2.93 | 0.077 | 0.940 | 0.708 | 0.503 |
| 3.63 | 0.191 | 0.910 | 0.719 | 0.600 |
| 4.30 | 0.311 | 0.887 | 0.729 | 0.304 |
| 4.97 | 0.386 | 0.863 | 0.746 | 0.046 |
| 5.63 | 0.404 | 0.850 | 0.760 | 0.003 |

Hop 19 takes the ion from the site of atom 48 in cell [1 0 0] to that of atom 43. At the highest image its neighbours are H at 1.71, H at 1.74, H at 1.89, H at 2.40, H at 2.47, H at 2.62 Å.

| Path (Å) | x | y | z | Energy (eV) |
| --- | --- | --- | --- | --- |
| 0.00 | 1.040 | 0.276 | 0.598 | 0.001 |
| 0.82 | 1.028 | 0.279 | 0.606 | 0.149 |
| 1.64 | 1.003 | 0.287 | 0.637 | 0.910 |
| 2.46 | 0.907 | 0.359 | 0.661 | 1.748 |
| 3.29 | 0.787 | 0.450 | 0.680 | 1.797 |
| 4.14 | 0.796 | 0.329 | 0.694 | 2.087 |
| 5.07 | 0.764 | 0.225 | 0.716 | 1.641 |
| 6.01 | 0.746 | 0.194 | 0.731 | 1.387 |
| 6.95 | 0.746 | 0.184 | 0.737 | 1.339 |

Hop 20 takes the ion from the site of atom 44 in cell [0 −1 0] to that of atom 43. At the highest image its neighbours are H at 1.72, H at 1.74, H at 1.82, H at 2.51, H at 2.55, H at 2.56 Å.

| Path (Å) | x | y | z | Energy (eV) |
| --- | --- | --- | --- | --- |
| 0.00 | 0.708 | -0.057 | 0.598 | 0.003 |
| 0.82 | 0.696 | -0.043 | 0.608 | 0.204 |
| 1.64 | 0.664 | -0.016 | 0.639 | 1.048 |
| 2.47 | 0.571 | 0.082 | 0.661 | 1.825 |
| 3.29 | 0.484 | 0.184 | 0.680 | 1.758 |
| 4.08 | 0.587 | 0.191 | 0.696 | 2.099 |
| 4.95 | 0.704 | 0.196 | 0.717 | 1.602 |
| 5.81 | 0.748 | 0.195 | 0.733 | 1.367 |
| 6.64 | 0.753 | 0.195 | 0.737 | 1.338 |

Hop 21 takes the ion from the site of atom 43 in cell [0 0 0] to that of atom 40. At the highest image its neighbours are H at 1.71, H at 1.74, H at 1.89, H at 2.39, H at 2.45, H at 2.64 Å.

| Path (Å) | x | y | z | Energy (eV) |
| --- | --- | --- | --- | --- |
| 0.00 | 0.765 | 0.172 | 0.737 | 1.339 |
| 1.03 | 0.759 | 0.184 | 0.733 | 1.393 |
| 2.06 | 0.731 | 0.234 | 0.718 | 1.628 |
| 3.08 | 0.678 | 0.384 | 0.694 | 2.096 |
| 3.94 | 0.680 | 0.501 | 0.680 | 1.817 |
| 4.77 | 0.547 | 0.538 | 0.661 | 1.751 |
| 5.59 | 0.435 | 0.571 | 0.637 | 0.910 |
| 6.42 | 0.391 | 0.597 | 0.605 | 0.143 |
| 7.25 | 0.374 | 0.609 | 0.598 | 0.002 |

Hop 22 takes the ion from the site of atom 48 in cell [0 0 0] to that of atom 47. At the highest image its neighbours are H at 1.70, H at 1.74, H at 1.94, H at 2.32, H at 2.35, H at 2.74 Å.

| Path (Å) | x | y | z | Energy (eV) |
| --- | --- | --- | --- | --- |
| 0.00 | 0.041 | 0.276 | 0.598 | 0.001 |
| 0.87 | 0.046 | 0.284 | 0.607 | 0.159 |
| 1.72 | 0.063 | 0.280 | 0.641 | 0.933 |
| 2.57 | 0.102 | 0.317 | 0.667 | 1.712 |
| 3.41 | 0.154 | 0.381 | 0.691 | 2.104 |
| 4.35 | 0.097 | 0.485 | 0.713 | 1.712 |
| 5.29 | 0.088 | 0.522 | 0.730 | 1.426 |
| 6.21 | 0.088 | 0.523 | 0.739 | 1.319 |
| 7.13 | 0.089 | 0.520 | 0.742 | 1.337 |

Hop 23 takes the ion from the site of atom 48 in cell [0 1 0] to that of atom 39. At the highest image its neighbours are H at 1.71, H at 1.74, H at 1.92, H at 2.36, H at 2.36, H at 2.71 Å.

| Path (Å) | x | y | z | Energy (eV) |
| --- | --- | --- | --- | --- |
| 0.00 | 0.041 | 1.276 | 0.598 | 0.002 |
| 0.70 | 0.050 | 1.266 | 0.600 | 0.036 |
| 1.40 | 0.071 | 1.233 | 0.623 | 0.569 |
| 2.10 | 0.102 | 1.182 | 0.650 | 1.152 |
| 2.83 | 0.160 | 1.074 | 0.671 | 1.854 |
| 3.56 | 0.244 | 0.959 | 0.692 | 2.107 |
| 4.70 | 0.387 | 0.880 | 0.719 | 1.607 |
| 5.85 | 0.425 | 0.846 | 0.735 | 1.341 |
| 7.01 | 0.428 | 0.842 | 0.742 | 1.338 |

Hop 24 takes the ion from the site of atom 40 in cell [0 0 0] to that of atom 39. At the highest image its neighbours are H at 1.69, H at 1.72, H at 2.12, H at 2.19, H at 2.45, H at 2.55 Å.

| Path (Å) | x | y | z | Energy (eV) |
| --- | --- | --- | --- | --- |
| 0.00 | 0.373 | 0.610 | 0.598 | 0.000 |
| 0.64 | 0.375 | 0.617 | 0.603 | 0.068 |
| 1.27 | 0.383 | 0.615 | 0.627 | 0.632 |
| 1.90 | 0.390 | 0.626 | 0.650 | 1.146 |
| 2.54 | 0.392 | 0.676 | 0.669 | 1.737 |
| 3.18 | 0.393 | 0.748 | 0.687 | 2.147 |
| 4.22 | 0.411 | 0.827 | 0.713 | 1.718 |
| 5.26 | 0.417 | 0.856 | 0.731 | 1.394 |
| 6.30 | 0.422 | 0.854 | 0.740 | 1.339 |

Hop 25 takes the ion from the site of atom 47 in cell [1 0 0] to that of atom 44. At the highest image its neighbours are H at 1.70, H at 1.73, H at 1.96, H at 2.32, H at 2.34, H at 2.79 Å.

| Path (Å) | x | y | z | Energy (eV) |
| --- | --- | --- | --- | --- |
| 0.00 | 1.095 | 0.509 | 0.740 | 1.339 |
| 1.13 | 1.090 | 0.514 | 0.733 | 1.375 |
| 2.24 | 1.046 | 0.557 | 0.716 | 1.667 |
| 3.34 | 0.909 | 0.644 | 0.690 | 2.122 |
| 4.06 | 0.829 | 0.762 | 0.670 | 1.791 |
| 4.77 | 0.768 | 0.857 | 0.648 | 1.121 |
| 5.49 | 0.736 | 0.904 | 0.621 | 0.527 |
| 6.19 | 0.715 | 0.935 | 0.599 | 0.027 |
| 6.89 | 0.708 | 0.942 | 0.598 | 0.005 |

Hop 26 takes the ion from the site of atom 44 in cell [0 0 0] to that of atom 39. At the highest image its neighbours are H at 1.71, H at 1.74, H at 1.90, H at 2.37, H at 2.38, H at 2.68 Å.

| Path (Å) | x | y | z | Energy (eV) |
| --- | --- | --- | --- | --- |
| 0.00 | 0.707 | 0.943 | 0.598 | 0.002 |
| 0.71 | 0.699 | 0.943 | 0.599 | 0.034 |
| 1.42 | 0.689 | 0.932 | 0.623 | 0.583 |
| 2.15 | 0.663 | 0.927 | 0.651 | 1.183 |
| 2.88 | 0.570 | 0.965 | 0.672 | 1.901 |
| 3.63 | 0.476 | 0.974 | 0.693 | 2.117 |
| 4.73 | 0.431 | 0.875 | 0.719 | 1.617 |
| 5.85 | 0.415 | 0.853 | 0.735 | 1.360 |
| 6.98 | 0.418 | 0.847 | 0.743 | 1.338 |

Hop 27 takes the ion from the site of atom 47 in cell [0 0 0] to that of atom 40. At the highest image its neighbours are H at 1.70, H at 1.73, H at 1.93, H at 2.35, H at 2.35, H at 2.73 Å.

| Path (Å) | x | y | z | Energy (eV) |
| --- | --- | --- | --- | --- |
| 0.00 | 0.086 | 0.511 | 0.744 | 1.339 |
| 0.85 | 0.082 | 0.516 | 0.738 | 1.337 |
| 1.70 | 0.084 | 0.526 | 0.729 | 1.456 |
| 2.56 | 0.110 | 0.554 | 0.713 | 1.738 |
| 3.43 | 0.153 | 0.631 | 0.691 | 2.119 |
| 4.27 | 0.267 | 0.606 | 0.668 | 1.751 |
| 5.13 | 0.346 | 0.590 | 0.641 | 0.943 |
| 5.99 | 0.361 | 0.605 | 0.607 | 0.154 |
| 6.86 | 0.373 | 0.610 | 0.598 | 0.004 |

Hop 28 takes the ion from the site of atom 48 in cell [0 0 0] to that of atom 43. At the highest image its neighbours are H at 1.78, H at 1.78, H at 1.80, H at 2.33, H at 2.39, H at 2.54 Å.

| Path (Å) | x | y | z | Energy (eV) |
| --- | --- | --- | --- | --- |
| 0.00 | 0.039 | 0.277 | 0.596 | 0.004 |
| 1.07 | 0.083 | 0.268 | 0.610 | 0.474 |
| 2.13 | 0.187 | 0.242 | 0.648 | 1.942 |
| 3.18 | 0.344 | 0.225 | 0.674 | 1.929 |
| 4.22 | 0.420 | 0.218 | 0.685 | 1.919 |
| 5.25 | 0.568 | 0.205 | 0.704 | 2.363 |
| 6.25 | 0.715 | 0.191 | 0.726 | 1.655 |
| 7.27 | 0.759 | 0.176 | 0.748 | 1.415 |
| 8.30 | 0.762 | 0.166 | 0.764 | 1.335 |

Hop 29 takes the ion from the site of atom 43 in cell [−1 1 0] to that of atom 40. At the highest image its neighbours are H at 1.79, H at 1.79, H at 1.80, H at 2.36, H at 2.38, H at 2.51 Å.

| Path (Å) | x | y | z | Energy (eV) |
| --- | --- | --- | --- | --- |
| 0.00 | -0.234 | 1.163 | 0.765 | 1.339 |
| 1.10 | -0.241 | 1.172 | 0.753 | 1.430 |
| 2.19 | -0.221 | 1.158 | 0.728 | 1.647 |
| 3.29 | -0.084 | 1.027 | 0.704 | 2.353 |
| 4.80 | 0.086 | 0.869 | 0.679 | 1.906 |
| 6.28 | 0.093 | 0.866 | 0.677 | 1.904 |
| 7.77 | 0.290 | 0.682 | 0.641 | 1.801 |
| 9.25 | 0.378 | 0.610 | 0.594 | 0.035 |
| 10.74 | 0.375 | 0.610 | 0.596 | 0.003 |

Hop 30 takes the ion from the site of atom 44 in cell [0 0 0] to that of atom 43. At the highest image its neighbours are H at 1.79, H at 1.79, H at 1.80, H at 2.36, H at 2.38, H at 2.51 Å.

| Path (Å) | x | y | z | Energy (eV) |
| --- | --- | --- | --- | --- |
| 0.00 | 0.707 | 0.945 | 0.596 | 0.002 |
| 1.54 | 0.708 | 0.942 | 0.596 | 0.094 |
| 3.09 | 0.725 | 0.782 | 0.648 | 2.044 |
| 4.62 | 0.736 | 0.542 | 0.683 | 1.940 |
| 6.15 | 0.733 | 0.576 | 0.679 | 1.904 |
| 7.66 | 0.739 | 0.384 | 0.703 | 2.352 |
| 8.76 | 0.748 | 0.221 | 0.728 | 1.644 |
| 9.86 | 0.759 | 0.173 | 0.753 | 1.429 |
| 10.96 | 0.764 | 0.166 | 0.765 | 1.338 |

Hop 31 takes the ion from the site of atom 48 in cell [1 0 0] to that of atom 39. At the highest image its neighbours are H at 1.79, H at 1.79, H at 1.80, H at 2.36, H at 2.39, H at 2.52 Å.

| Path (Å) | x | y | z | Energy (eV) |
| --- | --- | --- | --- | --- |
| 0.00 | 1.042 | 0.276 | 0.596 | 0.002 |
| 1.09 | 1.013 | 0.302 | 0.608 | 0.411 |
| 2.19 | 0.935 | 0.367 | 0.647 | 1.943 |
| 3.30 | 0.787 | 0.506 | 0.674 | 1.954 |
| 4.39 | 0.724 | 0.563 | 0.683 | 1.903 |
| 5.46 | 0.583 | 0.695 | 0.703 | 2.342 |
| 6.84 | 0.432 | 0.837 | 0.735 | 1.524 |
| 8.20 | 0.432 | 0.830 | 0.763 | 1.360 |
| 9.57 | 0.434 | 0.826 | 0.769 | 1.337 |

Hop 32 takes the ion from the site of atom 48 in cell [0 1 0] to that of atom 47. At the highest image its neighbours are H at 1.79, H at 1.79, H at 1.80, H at 2.36, H at 2.37, H at 2.50 Å.

| Path (Å) | x | y | z | Energy (eV) |
| --- | --- | --- | --- | --- |
| 0.00 | 0.041 | 1.279 | 0.596 | 0.003 |
| 1.47 | 0.043 | 1.279 | 0.594 | 0.047 |
| 2.95 | 0.058 | 1.141 | 0.642 | 1.827 |
| 4.43 | 0.069 | 0.909 | 0.678 | 1.884 |
| 5.91 | 0.066 | 0.908 | 0.679 | 1.888 |
| 7.36 | 0.072 | 0.720 | 0.703 | 2.339 |
| 8.86 | 0.085 | 0.529 | 0.737 | 1.502 |
| 10.35 | 0.097 | 0.501 | 0.764 | 1.331 |
| 11.83 | 0.098 | 0.498 | 0.769 | 1.337 |

Hop 33 takes the ion from the site of atom 47 in cell [1 0 0] to that of atom 40. At the highest image its neighbours are H at 1.78, H at 1.79, H at 1.80, H at 2.35, H at 2.39, H at 2.53 Å.

| Path (Å) | x | y | z | Energy (eV) |
| --- | --- | --- | --- | --- |
| 0.00 | 1.094 | 0.495 | 0.768 | 1.339 |
| 1.44 | 1.094 | 0.500 | 0.762 | 1.356 |
| 2.87 | 1.077 | 0.518 | 0.735 | 1.519 |
| 4.30 | 0.900 | 0.540 | 0.704 | 2.373 |
| 5.80 | 0.724 | 0.555 | 0.680 | 1.893 |
| 7.27 | 0.711 | 0.559 | 0.676 | 1.892 |
| 8.77 | 0.488 | 0.584 | 0.640 | 1.776 |
| 10.28 | 0.371 | 0.615 | 0.593 | 0.030 |
| 11.81 | 0.372 | 0.611 | 0.596 | 0.001 |

Hop 34 takes the ion from the site of atom 44 in cell [−1 0 0] to that of atom 39. At the highest image its neighbours are H at 1.78, H at 1.78, H at 1.80, H at 2.35, H at 2.40, H at 2.53 Å.

| Path (Å) | x | y | z | Energy (eV) |
| --- | --- | --- | --- | --- |
| 0.00 | -0.295 | 0.944 | 0.596 | 0.002 |
| 1.51 | -0.295 | 0.945 | 0.593 | 0.041 |
| 2.99 | -0.178 | 0.914 | 0.640 | 1.797 |
| 4.46 | 0.042 | 0.890 | 0.677 | 1.892 |
| 5.92 | 0.058 | 0.888 | 0.680 | 1.893 |
| 7.39 | 0.235 | 0.872 | 0.704 | 2.373 |
| 8.82 | 0.411 | 0.851 | 0.735 | 1.518 |
| 10.25 | 0.428 | 0.834 | 0.762 | 1.356 |
| 11.68 | 0.427 | 0.831 | 0.768 | 1.338 |

Hop 35 takes the ion from the site of atom 47 in cell [0 1 0] to that of atom 44. At the highest image its neighbours are H at 1.79, H at 1.79, H at 1.80, H at 2.34, H at 2.38, H at 2.52 Å.

| Path (Å) | x | y | z | Energy (eV) |
| --- | --- | --- | --- | --- |
| 0.00 | 0.100 | 1.493 | 0.769 | 1.338 |
| 1.33 | 0.099 | 1.497 | 0.762 | 1.370 |
| 2.65 | 0.101 | 1.502 | 0.733 | 1.554 |
| 3.95 | 0.251 | 1.362 | 0.704 | 2.356 |
| 5.05 | 0.395 | 1.226 | 0.683 | 1.916 |
| 6.14 | 0.459 | 1.166 | 0.673 | 1.989 |
| 7.21 | 0.602 | 1.032 | 0.647 | 1.946 |
| 8.28 | 0.677 | 0.970 | 0.609 | 0.440 |
| 9.37 | 0.708 | 0.943 | 0.596 | 0.002 |

Hop 36 takes the ion from the site of atom 40 in cell [0 1 0] to that of atom 39. At the highest image its neighbours are H at 1.79, H at 1.79, H at 1.80, H at 2.35, H at 2.36, H at 2.51 Å.

| Path (Å) | x | y | z | Energy (eV) |
| --- | --- | --- | --- | --- |
| 0.00 | 0.373 | 1.613 | 0.596 | 0.001 |
| 1.09 | 0.377 | 1.572 | 0.607 | 0.382 |
| 2.19 | 0.390 | 1.458 | 0.646 | 1.927 |
| 3.30 | 0.399 | 1.285 | 0.673 | 1.985 |
| 4.42 | 0.401 | 1.217 | 0.682 | 1.910 |
| 5.56 | 0.407 | 1.053 | 0.703 | 2.352 |
| 6.93 | 0.418 | 0.867 | 0.735 | 1.539 |
| 8.31 | 0.430 | 0.836 | 0.763 | 1.362 |
| 9.68 | 0.431 | 0.832 | 0.769 | 1.339 |

A hop's forward barrier is its saddle less its start, and its backward one the saddle less its end. The last column is the furthest that any other atom ends from where it began, which is large when the hop rearranges its surroundings.

| Hop | Length (Å) | Start (eV) | Saddle (eV) | End (eV) | Forward (eV) | Back (eV) | Steps | Others move (Å) |
| --- | --- | --- | --- | --- | --- | --- | --- | --- |
| 1 | 3.00 | 1.339 | 2.489 | 1.338 | 1.149 | 1.151 | 68 | 0.61 |
| 2 | 3.00 | 1.346 | 2.475 | 1.327 | 1.129 | 1.149 | 62 | 0.62 |
| 3 | 3.00 | 1.339 | 2.513 | 1.339 | 1.174 | 1.174 | 79 | 0.64 |
| 4 | 3.00 | 1.341 | 2.499 | 1.326 | 1.158 | 1.173 | 70 | 0.62 |
| 5 | 3.00 | 1.339 | 2.485 | 1.350 | 1.146 | 1.135 | 76 | 0.63 |
| 6 | 3.00 | 1.338 | 2.475 | 1.339 | 1.136 | 1.135 | 75 | 0.64 |
| 7 | 3.01 | 0.002 | 0.555 | 0.002 | 0.553 | 0.553 | 124 | 0.37 |
| 8 | 3.01 | 0.001 | 0.597 | 0.001 | 0.596 | 0.597 | 61 | 0.38 |
| 9 | 3.01 | 0.001 | 0.556 | 0.004 | 0.555 | 0.552 | 69 | 0.38 |
| 10 | 3.05 | 1.339 | 2.512 | 1.349 | 1.173 | 1.163 | 75 | 0.66 |
| 11 | 3.05 | 1.349 | 2.495 | 1.327 | 1.146 | 1.168 | 83 | 0.66 |
| 12 | 3.05 | 1.339 | 2.492 | 1.337 | 1.153 | 1.155 | 82 | 0.65 |
| 13 | 3.06 | 0.003 | 0.597 | 0.003 | 0.594 | 0.594 | 69 | 0.37 |
| 14 | 3.06 | 0.001 | 0.599 | 0.004 | 0.598 | 0.594 | 63 | 0.38 |
| 15 | 3.06 | 0.004 | 0.557 | 0.002 | 0.552 | 0.555 | 78 | 0.38 |
| 16 | 3.06 | 0.003 | 0.598 | 0.001 | 0.596 | 0.597 | 87 | 0.39 |
| 17 | 3.06 | 0.004 | 0.599 | 0.002 | 0.594 | 0.596 | 61 | 0.38 |
| 18 | 3.06 | 0.002 | 0.600 | 0.003 | 0.598 | 0.597 | 85 | 0.38 |
| 19 | 3.75 | 0.001 | 2.087 | 1.339 | 2.086 | 0.748 | 221 | 0.42 |
| 20 | 3.75 | 0.003 | 2.099 | 1.338 | 2.096 | 0.761 | 107 | 0.49 |
| 21 | 3.75 | 1.339 | 2.096 | 0.002 | 0.757 | 2.094 | 170 | 0.49 |
| 22 | 4.19 | 0.001 | 2.104 | 1.337 | 2.103 | 0.766 | 111 | 0.51 |
| 23 | 4.19 | 0.002 | 2.107 | 1.338 | 2.104 | 0.769 | 116 | 0.50 |
| 24 | 4.20 | 0.000 | 2.147 | 1.339 | 2.147 | 0.808 | 71 | 0.54 |
| 25 | 4.20 | 1.339 | 2.122 | 0.005 | 0.784 | 2.117 | 145 | 0.52 |
| 26 | 4.20 | 0.002 | 2.117 | 1.338 | 2.114 | 0.778 | 137 | 0.52 |
| 27 | 4.20 | 1.339 | 2.119 | 0.004 | 0.780 | 2.115 | 100 | 0.51 |
| 28 | 4.79 | 0.004 | 2.363 | 1.335 | 2.359 | 1.028 | 86 | 0.49 |
| 29 | 4.79 | 1.339 | 2.353 | 0.003 | 1.014 | 2.350 | 243 | 0.54 |
| 30 | 4.79 | 0.002 | 2.352 | 1.338 | 2.350 | 1.014 | 278 | 0.55 |
| 31 | 5.17 | 0.002 | 2.342 | 1.337 | 2.340 | 1.004 | 96 | 0.50 |
| 32 | 5.17 | 0.003 | 2.339 | 1.337 | 2.336 | 1.001 | 342 | 0.50 |
| 33 | 5.18 | 1.339 | 2.373 | 0.001 | 1.034 | 2.372 | 314 | 0.51 |
| 34 | 5.18 | 0.002 | 2.373 | 1.338 | 2.371 | 1.035 | 290 | 0.51 |
| 35 | 5.18 | 1.338 | 2.356 | 0.002 | 1.018 | 2.355 | 80 | 0.52 |
| 36 | 5.18 | 0.001 | 2.352 | 1.339 | 2.351 | 1.013 | 113 | 0.52 |

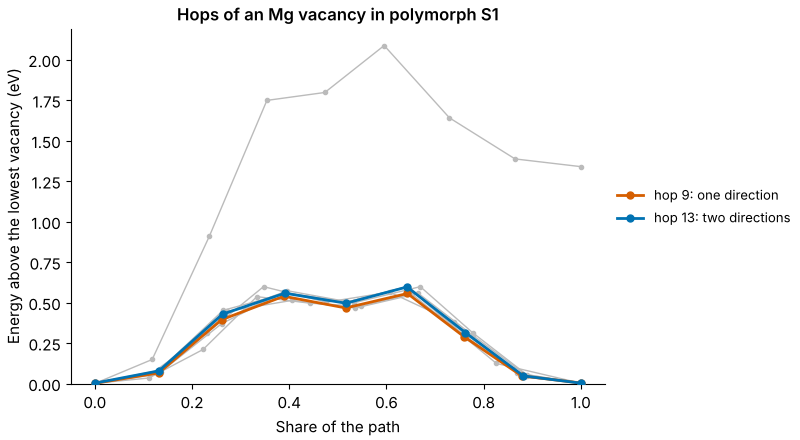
The energy along the ten lowest hops of an Mg vacancy in polymorph S1, with a point for each image of the band. The coloured ones are those that first open a way across the crystal.

The ends also give a vacancy's energy on each kind of site. Where the lowest and highest differ, the vacancy can relax in more than one way.

| Atoms | Lowest end (eV) | Highest end (eV) |
| --- | --- | --- |
| 39 and 41 | 0.000 | 0.004 |
| 37 and 47 | 0.001 | 0.005 |
| 43 and 45 | 0.001 | 0.004 |
| 46 and 48 | 1.326 | 1.339 |
| 42 and 44 | 1.338 | 1.350 |
| 38 and 40 | 1.339 | 1.341 |

An easy hop may only rattle a vacancy between two sites. So the hops and their copies under the symmetry were added in order of their saddles, until they joined a site to its own image in another cell. That saddle, measured from the lowest vacancy, is the barrier to crossing the crystal.

| Crosses | Barrier (eV) | Set by hop |
| --- | --- | --- |
| along [1 −1 0] | 0.556 | 9 |
| within the (0 0 1) planes | 0.597 | 13 |

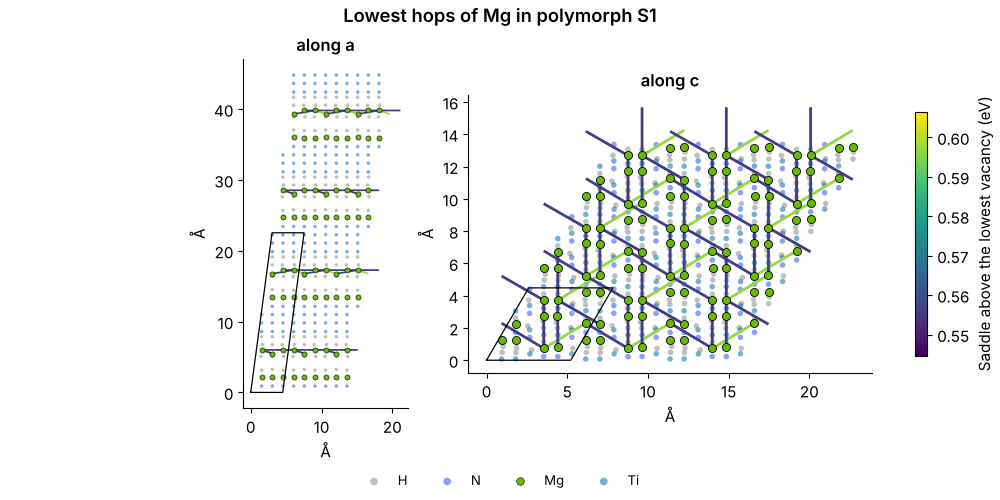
The Mg sites of polymorph S1 (outlined) and the hops between them whose saddles lie at most 0.60 eV above the lowest vacancy, drawn as straight lines and coloured by that height. They cross the crystal within the (0 0 1) planes. The black outline is the smallest cell (a, b, c = 5.22, 5.22, 22.74 Å; α, β, γ = 83°, 90°, 60°), whose axes needn't be the conventional cell's. Hops that overlap in projection may lie at different depths.

A vacancy's strain and charge reach its images, so the limiting hops were found again in 4×4×1 cells (960 sites, 17.9 Å wide). The largest of the changes in a hop's forward barrier, its backward barrier and its saddle's height above the band's lowest point is taken as the error, or 0.01 eV if it's less.

| Hop | The band's energies in the larger box (eV) | Forward and back there (eV) | In the first box (eV) |
| --- | --- | --- | --- |
| 9 | 0.000, 0.055, 0.363, 0.804, 0.981, 0.789, 0.338, 0.050, 0.003 | 0.981, 0.978 | 0.555, 0.552 |
| 13 | 0.000, 0.055, 0.376, 0.441, 0.407, 0.497, 0.167, -0.012, -0.023 | 0.497, 0.520 | 0.594, 0.594 |

An Mg vacancy crosses the crystal along [1 −1 0] over 0.56 ± 0.43 eV and within the (0 0 1) planes over 0.60 ± 0.10 eV. The error is the change in the limiting hop's own barrier in a larger box,
  though a way in more directions may need an earlier row's hop too, and share its error. It leaves out any change in that hop's height above the lowest vacancy, and the potential's own error. No chain of the hops tried crosses it in the third direction.

With no vacancies put in, no diffusion of Mg through the framework was resolved in 20 ps at up to 1325 K.

### Hops of a Ti vacancy

Taking out one Ti ion leaves a cell of charge -3, by the nominal charges, and that was given to the potential. The box was 2×3×1 cells, with 360 sites and a width of 9.0 Å. All energies are differences at one charge. In Cc the cell's 12 Ti sites are of 6 kinds, with 90 distinct hops of up to 6.5 Å. The shortest, and any others needed to join the sites, were calculated, 36 in all. A longer hop, or a way through another element's sites, can be easier, so the barriers below are upper bounds in that respect.

For each hop both ends were relaxed, and a band of seven images between them was relaxed with its highest image climbing to the saddle, until no nudged force was over 0.03 eV/Å. Each band follows, with the moving ion's fractional coordinates. Energies are measured from the lowest point of all the bands, which is the vacancy's lowest form and can lie between two sites. A band can settle on a ridge or fail to converge, so those that failed, and those within 0.25 eV of the highest crossing, were tried twice more from other starts. The lowest is kept.

Hop 1 takes the ion from the site of atom 59 in cell [0 0 0] to that of atom 58. At the highest image its neighbours are N at 1.89, N at 1.89, H at 2.01, N at 2.07, N at 2.27, Ti at 2.49 Å. The tries that converged had saddles at 4.220, 4.218 and 4.226 eV.

| Path (Å) | x | y | z | Energy (eV) |
| --- | --- | --- | --- | --- |
| 0.00 | 0.012 | 0.676 | 0.485 | 0.008 |
| 0.68 | 0.013 | 0.674 | 0.485 | 0.000 |
| 1.36 | 0.041 | 0.650 | 0.478 | 0.423 |
| 2.04 | 0.113 | 0.584 | 0.461 | 2.640 |
| 2.70 | 0.207 | 0.496 | 0.446 | 4.218 |
| 3.37 | 0.259 | 0.453 | 0.422 | 3.280 |
| 4.04 | 0.285 | 0.433 | 0.400 | 1.629 |
| 4.73 | 0.296 | 0.425 | 0.385 | 0.827 |
| 5.43 | 0.298 | 0.425 | 0.384 | 0.760 |

Hop 2 takes the ion from the site of atom 59 in cell [1 0 0] to that of atom 50. At the highest image its neighbours are N at 1.89, N at 1.89, H at 2.00, N at 2.07, N at 2.28, Ti at 2.49 Å. The tries that converged had saddles at 4.199, 4.199 and 4.199 eV.

| Path (Å) | x | y | z | Energy (eV) |
| --- | --- | --- | --- | --- |
| 0.00 | 0.993 | 0.685 | 0.485 | 0.014 |
| 0.82 | 0.992 | 0.684 | 0.486 | 0.006 |
| 1.63 | 0.984 | 0.686 | 0.484 | 0.026 |
| 2.43 | 0.898 | 0.698 | 0.465 | 1.998 |
| 3.24 | 0.774 | 0.711 | 0.446 | 4.199 |
| 3.98 | 0.702 | 0.728 | 0.420 | 3.047 |
| 4.73 | 0.658 | 0.744 | 0.396 | 1.367 |
| 5.47 | 0.645 | 0.751 | 0.384 | 0.853 |
| 6.22 | 0.643 | 0.752 | 0.384 | 0.760 |

Hop 3 takes the ion from the site of atom 60 in cell [0 0 0] to that of atom 49. At the highest image its neighbours are N at 1.89, N at 1.89, H at 2.00, N at 2.07, N at 2.28, Ti at 2.49 Å. The tries that converged had saddles at 4.202, 4.200 and 4.200 eV.

| Path (Å) | x | y | z | Energy (eV) |
| --- | --- | --- | --- | --- |
| 0.00 | 0.796 | 0.419 | 0.884 | 0.761 |
| 0.76 | 0.795 | 0.419 | 0.884 | 0.854 |
| 1.51 | 0.789 | 0.412 | 0.896 | 1.374 |
| 2.26 | 0.761 | 0.396 | 0.920 | 3.049 |
| 3.00 | 0.706 | 0.378 | 0.946 | 4.200 |
| 3.80 | 0.595 | 0.365 | 0.965 | 2.021 |
| 4.61 | 0.522 | 0.353 | 0.984 | 0.030 |
| 5.41 | 0.515 | 0.351 | 0.986 | 0.004 |
| 6.22 | 0.514 | 0.352 | 0.985 | 0.010 |

Hop 4 takes the ion from the site of atom 54 in cell [−1 0 0] to that of atom 51. At the highest image its neighbours are N at 1.89, N at 1.89, H at 2.00, N at 2.07, N at 2.28, Ti at 2.49 Å. The tries that converged had saddles at 4.200, 4.199 and 4.200 eV.

| Path (Å) | x | y | z | Energy (eV) |
| --- | --- | --- | --- | --- |
| 0.00 | -0.024 | 0.088 | 0.383 | 0.792 |
| 0.84 | -0.023 | 0.087 | 0.384 | 0.790 |
| 1.68 | -0.015 | 0.082 | 0.391 | 1.150 |
| 2.50 | 0.030 | 0.064 | 0.417 | 2.807 |
| 3.33 | 0.108 | 0.045 | 0.446 | 4.199 |
| 4.12 | 0.228 | 0.032 | 0.464 | 2.097 |
| 4.90 | 0.313 | 0.020 | 0.483 | 0.057 |
| 5.68 | 0.326 | 0.018 | 0.486 | 0.007 |
| 6.46 | 0.327 | 0.018 | 0.485 | 0.014 |

Hop 5 takes the ion from the site of atom 55 in cell [0 0 0] to that of atom 54. At the highest image its neighbours are N at 1.89, N at 1.89, H at 2.00, N at 2.07, N at 2.27, Ti at 2.49 Å. The tries that converged had saddles at 4.294, 4.294 and 4.295 eV.

| Path (Å) | x | y | z | Energy (eV) |
| --- | --- | --- | --- | --- |
| 0.00 | 0.678 | 0.342 | 0.486 | 0.013 |
| 0.82 | 0.679 | 0.341 | 0.486 | 0.010 |
| 1.64 | 0.688 | 0.334 | 0.484 | 0.064 |
| 2.46 | 0.761 | 0.267 | 0.465 | 2.079 |
| 3.27 | 0.873 | 0.162 | 0.446 | 4.294 |
| 4.00 | 0.928 | 0.116 | 0.420 | 3.201 |
| 4.73 | 0.955 | 0.096 | 0.396 | 1.580 |
| 5.46 | 0.963 | 0.093 | 0.385 | 1.020 |
| 6.19 | 0.964 | 0.092 | 0.384 | 0.918 |

Hop 6 takes the ion from the site of atom 53 in cell [−1 0 0] to that of atom 52. At the highest image its neighbours are N at 1.89, N at 1.89, H at 2.00, N at 2.07, N at 2.28, Ti at 2.49 Å. The tries that converged had saddles at 4.312, 4.311 and 4.312 eV.

| Path (Å) | x | y | z | Energy (eV) |
| --- | --- | --- | --- | --- |
| 0.00 | -0.153 | 0.685 | 0.986 | 0.014 |
| 0.83 | -0.152 | 0.684 | 0.986 | 0.008 |
| 1.65 | -0.145 | 0.685 | 0.984 | 0.046 |
| 2.46 | -0.071 | 0.698 | 0.965 | 2.096 |
| 3.27 | 0.040 | 0.710 | 0.946 | 4.311 |
| 4.01 | 0.095 | 0.728 | 0.920 | 3.174 |
| 4.75 | 0.122 | 0.744 | 0.896 | 1.537 |
| 5.49 | 0.128 | 0.752 | 0.884 | 1.002 |
| 6.23 | 0.129 | 0.753 | 0.884 | 0.918 |

Hop 7 takes the ion from the site of atom 52 in cell [0 0 0] to that of atom 49. At the highest image its neighbours are N at 1.89, N at 1.89, H at 2.03, N at 2.07, N at 2.26, Ti at 2.49 Å. The tries that converged had saddles at 4.276, 4.269 and 4.269 eV.

| Path (Å) | x | y | z | Energy (eV) |
| --- | --- | --- | --- | --- |
| 0.00 | 0.141 | 0.747 | 0.884 | 0.760 |
| 0.63 | 0.143 | 0.744 | 0.886 | 0.837 |
| 1.27 | 0.170 | 0.711 | 0.902 | 1.738 |
| 1.90 | 0.211 | 0.662 | 0.923 | 3.384 |
| 2.54 | 0.276 | 0.591 | 0.946 | 4.269 |
| 3.10 | 0.363 | 0.500 | 0.959 | 3.126 |
| 3.66 | 0.438 | 0.421 | 0.973 | 1.015 |
| 4.23 | 0.488 | 0.367 | 0.984 | 0.046 |
| 4.80 | 0.496 | 0.359 | 0.985 | 0.014 |

Hop 8 takes the ion from the site of atom 57 in cell [0 0 0] to that of atom 56. At the highest image its neighbours are N at 1.89, N at 1.89, H at 2.03, N at 2.06, N at 2.26, Ti at 2.49 Å. The tries that converged had saddles at 4.313, 4.313 and 4.312 eV.

| Path (Å) | x | y | z | Energy (eV) |
| --- | --- | --- | --- | --- |
| 0.00 | 0.178 | 0.018 | 0.985 | 0.012 |
| 0.49 | 0.196 | 0.022 | 0.980 | 0.237 |
| 0.97 | 0.241 | 0.029 | 0.969 | 1.490 |
| 1.46 | 0.302 | 0.037 | 0.957 | 3.421 |
| 1.95 | 0.371 | 0.045 | 0.945 | 4.312 |
| 2.51 | 0.416 | 0.058 | 0.925 | 3.591 |
| 3.08 | 0.440 | 0.071 | 0.906 | 2.132 |
| 3.65 | 0.458 | 0.082 | 0.889 | 1.012 |
| 4.23 | 0.464 | 0.085 | 0.883 | 0.793 |

Hop 9 takes the ion from the site of atom 60 in cell [0 0 0] to that of atom 53. At the highest image its neighbours are N at 1.89, N at 1.89, H at 2.02, N at 2.06, N at 2.26, Ti at 2.48 Å. The tries that converged had saddles at 4.373, 4.375 and 4.371 eV.

| Path (Å) | x | y | z | Energy (eV) |
| --- | --- | --- | --- | --- |
| 0.00 | 0.802 | 0.424 | 0.884 | 0.917 |
| 0.65 | 0.803 | 0.425 | 0.886 | 1.005 |
| 1.29 | 0.808 | 0.437 | 0.902 | 1.910 |
| 1.92 | 0.815 | 0.457 | 0.923 | 3.507 |
| 2.55 | 0.823 | 0.497 | 0.945 | 4.371 |
| 3.20 | 0.828 | 0.582 | 0.961 | 2.853 |
| 3.86 | 0.834 | 0.647 | 0.977 | 0.561 |
| 4.50 | 0.837 | 0.675 | 0.986 | 0.006 |
| 5.15 | 0.837 | 0.678 | 0.986 | 0.011 |

Hop 10 takes the ion from the site of atom 54 in cell [0 0 0] to that of atom 50. At the highest image its neighbours are H at 1.74, H at 1.90, H at 1.91, N at 1.94, H at 2.00, H at 2.06 Å. The tries that converged had saddles at 3.024, 3.024 and 3.027 eV.

| Path (Å) | x | y | z | Energy (eV) |
| --- | --- | --- | --- | --- |
| 0.00 | 0.961 | 0.098 | 0.382 | 0.016 |
| 0.89 | 0.948 | 0.120 | 0.382 | 0.162 |
| 1.77 | 0.876 | 0.262 | 0.373 | 2.221 |
| 2.64 | 0.815 | 0.442 | 0.363 | 3.024 |
| 3.20 | 0.743 | 0.546 | 0.367 | 2.773 |
| 3.76 | 0.680 | 0.646 | 0.375 | 1.307 |
| 4.33 | 0.648 | 0.720 | 0.381 | 0.221 |
| 4.91 | 0.640 | 0.740 | 0.383 | 0.004 |
| 5.52 | 0.639 | 0.742 | 0.382 | 0.015 |

Hop 11 takes the ion from the site of atom 58 in cell [1 0 0] to that of atom 50. At the highest image its neighbours are H at 1.74, H at 1.90, H at 1.91, N at 1.94, H at 2.02, H at 2.02 Å. The tries that converged had saddles at 3.003, 3.003 and 3.003 eV.

| Path (Å) | x | y | z | Energy (eV) |
| --- | --- | --- | --- | --- |
| 0.00 | 1.291 | 0.427 | 0.382 | 0.013 |
| 0.59 | 1.288 | 0.429 | 0.383 | 0.020 |
| 1.16 | 1.255 | 0.450 | 0.380 | 0.362 |
| 1.72 | 1.167 | 0.500 | 0.373 | 1.618 |
| 2.26 | 1.061 | 0.540 | 0.366 | 2.849 |
| 2.80 | 0.962 | 0.573 | 0.363 | 3.003 |
| 3.67 | 0.794 | 0.682 | 0.373 | 2.075 |
| 4.54 | 0.667 | 0.740 | 0.381 | 0.137 |
| 5.40 | 0.647 | 0.749 | 0.382 | 0.008 |

Hop 12 takes the ion from the site of atom 60 in cell [0 0 0] to that of atom 56. At the highest image its neighbours are H at 1.74, H at 1.90, H at 1.91, N at 1.94, H at 2.02, H at 2.03 Å. The tries that converged had saddles at 3.006, 3.005 and 3.010 eV.

| Path (Å) | x | y | z | Energy (eV) |
| --- | --- | --- | --- | --- |
| 0.00 | 0.795 | 0.417 | 0.882 | 0.011 |
| 0.68 | 0.791 | 0.413 | 0.882 | 0.043 |
| 1.34 | 0.753 | 0.390 | 0.877 | 0.778 |
| 2.01 | 0.699 | 0.326 | 0.869 | 2.659 |
| 2.66 | 0.656 | 0.241 | 0.863 | 3.005 |
| 3.32 | 0.571 | 0.197 | 0.868 | 2.693 |
| 3.99 | 0.503 | 0.140 | 0.877 | 0.842 |
| 4.65 | 0.477 | 0.098 | 0.882 | 0.051 |
| 5.33 | 0.473 | 0.095 | 0.882 | 0.009 |

Hop 14 takes the ion from the site of atom 59 in cell [1 0 0] to that of atom 55. At the highest image its neighbours are N at 1.82, N at 1.91, N at 1.95, N at 2.15, Ti at 2.51, Mg at 2.61 Å.

| Path (Å) | x | y | z | Energy (eV) |
| --- | --- | --- | --- | --- |
| 0.00 | 0.990 | 0.674 | 0.490 | 0.919 |
| 0.43 | 0.987 | 0.668 | 0.491 | 0.942 |
| 0.88 | 0.973 | 0.641 | 0.496 | 1.322 |
| 1.32 | 0.960 | 0.589 | 0.499 | 2.404 |
| 1.76 | 0.953 | 0.523 | 0.504 | 3.741 |
| 2.18 | 0.945 | 0.455 | 0.508 | 4.201 |
| 3.00 | 0.830 | 0.410 | 0.503 | 3.867 |
| 3.82 | 0.721 | 0.384 | 0.496 | 1.361 |
| 4.65 | 0.678 | 0.364 | 0.490 | 0.761 |

Hop 21 takes the ion from the site of atom 55 in cell [0 −1 0] to that of atom 51. At the highest image its neighbours are N at 1.81, N at 1.91, N at 1.95, N at 2.14, Ti at 2.51, Mg at 2.60 Å.

| Path (Å) | x | y | z | Energy (eV) |
| --- | --- | --- | --- | --- |
| 0.00 | 0.665 | -0.629 | 0.490 | 0.761 |
| 0.79 | 0.622 | -0.564 | 0.496 | 1.414 |
| 1.58 | 0.519 | -0.434 | 0.503 | 3.886 |
| 2.39 | 0.409 | -0.279 | 0.508 | 4.212 |
| 2.80 | 0.398 | -0.203 | 0.504 | 3.806 |
| 3.22 | 0.388 | -0.132 | 0.500 | 2.551 |
| 3.63 | 0.375 | -0.069 | 0.496 | 1.429 |
| 4.05 | 0.360 | -0.023 | 0.492 | 0.964 |
| 4.47 | 0.353 | -0.008 | 0.490 | 0.918 |

Hop 28 takes the ion from the site of atom 59 in cell [1 0 0] to that of atom 54. At the highest image its neighbours are N at 1.85, N at 2.12, Ti at 2.19, Ti at 2.24, N at 2.44, N at 2.51 Å.

| Path (Å) | x | y | z | Energy (eV) |
| --- | --- | --- | --- | --- |
| 0.00 | 1.004 | 0.686 | 0.489 | 0.014 |
| 0.94 | 1.001 | 0.640 | 0.485 | 0.864 |
| 1.88 | 1.001 | 0.525 | 0.481 | 5.372 |
| 2.82 | 1.004 | 0.372 | 0.476 | 9.865 |
| 3.77 | 1.008 | 0.229 | 0.462 | 11.554 |
| 4.83 | 0.990 | 0.120 | 0.433 | 8.533 |
| 5.90 | 0.978 | 0.082 | 0.400 | 4.077 |
| 6.97 | 0.970 | 0.089 | 0.382 | 0.972 |
| 8.05 | 0.969 | 0.081 | 0.381 | 0.761 |

Hop 29 takes the ion from the site of atom 51 in cell [1 0 0] to that of atom 50. At the highest image its neighbours are N at 1.86, N at 2.15, Ti at 2.21, Ti at 2.21, N at 2.48, N at 2.51 Å.

| Path (Å) | x | y | z | Energy (eV) |
| --- | --- | --- | --- | --- |
| 0.00 | 1.341 | 0.011 | 0.489 | 0.014 |
| 0.76 | 1.312 | 0.039 | 0.486 | 0.358 |
| 1.53 | 1.230 | 0.124 | 0.483 | 2.865 |
| 2.29 | 1.116 | 0.241 | 0.482 | 7.171 |
| 3.06 | 0.997 | 0.362 | 0.472 | 10.420 |
| 3.84 | 0.871 | 0.492 | 0.460 | 11.556 |
| 5.20 | 0.692 | 0.687 | 0.422 | 7.279 |
| 6.58 | 0.645 | 0.744 | 0.388 | 1.851 |
| 7.96 | 0.629 | 0.761 | 0.381 | 0.761 |

Hop 30 takes the ion from the site of atom 58 in cell [1 0 0] to that of atom 55. At the highest image its neighbours are N at 1.86, N at 2.14, Ti at 2.20, Ti at 2.20, N at 2.49, N at 2.52 Å.

| Path (Å) | x | y | z | Energy (eV) |
| --- | --- | --- | --- | --- |
| 0.00 | 1.311 | 0.421 | 0.381 | 0.919 |
| 1.05 | 1.301 | 0.420 | 0.383 | 1.189 |
| 2.10 | 1.301 | 0.409 | 0.400 | 4.430 |
| 3.15 | 1.246 | 0.387 | 0.433 | 8.712 |
| 4.20 | 1.120 | 0.366 | 0.461 | 11.782 |
| 5.16 | 0.974 | 0.357 | 0.476 | 9.889 |
| 6.14 | 0.819 | 0.354 | 0.481 | 5.016 |
| 7.11 | 0.704 | 0.351 | 0.486 | 0.607 |
| 8.08 | 0.665 | 0.349 | 0.490 | 0.007 |

Hop 31 takes the ion from the site of atom 58 in cell [0 −1 0] to that of atom 51. At the highest image its neighbours are N at 2.06, H at 2.09, H at 2.10, Ti at 2.46, Ti at 2.47, Ti at 2.54 Å.

| Path (Å) | x | y | z | Energy (eV) |
| --- | --- | --- | --- | --- |
| 0.00 | 0.302 | -0.586 | 0.381 | 0.792 |
| 1.29 | 0.301 | -0.578 | 0.381 | 1.687 |
| 2.59 | 0.304 | -0.556 | 0.385 | 4.491 |
| 3.89 | 0.312 | -0.454 | 0.402 | 6.443 |
| 5.19 | 0.326 | -0.310 | 0.434 | 10.545 |
| 6.58 | 0.329 | -0.098 | 0.459 | 6.126 |
| 7.96 | 0.331 | 0.011 | 0.480 | 3.904 |
| 9.33 | 0.334 | 0.022 | 0.486 | 0.905 |
| 10.68 | 0.337 | 0.023 | 0.489 | 0.006 |

Hop 32 takes the ion from the site of atom 60 in cell [0 −1 0] to that of atom 57. At the highest image its neighbours are N at 2.06, H at 2.08, H at 2.10, Ti at 2.45, Ti at 2.48, Ti at 2.54 Å.

| Path (Å) | x | y | z | Energy (eV) |
| --- | --- | --- | --- | --- |
| 0.00 | 0.808 | -0.588 | 0.880 | 0.794 |
| 1.31 | 0.800 | -0.582 | 0.881 | 1.685 |
| 2.61 | 0.776 | -0.558 | 0.885 | 4.470 |
| 3.91 | 0.671 | -0.454 | 0.902 | 6.419 |
| 5.22 | 0.517 | -0.303 | 0.934 | 10.576 |
| 6.60 | 0.298 | -0.097 | 0.959 | 6.227 |
| 7.97 | 0.184 | 0.006 | 0.979 | 3.944 |
| 9.32 | 0.167 | 0.020 | 0.986 | 0.910 |
| 10.67 | 0.164 | 0.023 | 0.989 | 0.010 |

Hop 33 takes the ion from the site of atom 56 in cell [0 1 0] to that of atom 49. At the highest image its neighbours are N at 1.88, Ti at 2.21, N at 2.22, Ti at 2.24, N at 2.51, N at 2.59 Å.

| Path (Å) | x | y | z | Energy (eV) |
| --- | --- | --- | --- | --- |
| 0.00 | 0.468 | 1.095 | 0.881 | 0.761 |
| 1.07 | 0.467 | 1.089 | 0.882 | 1.526 |
| 2.16 | 0.457 | 1.092 | 0.892 | 4.657 |
| 3.24 | 0.479 | 0.981 | 0.925 | 8.041 |
| 4.32 | 0.498 | 0.810 | 0.954 | 11.384 |
| 5.36 | 0.500 | 0.639 | 0.970 | 9.615 |
| 6.40 | 0.504 | 0.477 | 0.976 | 4.519 |
| 7.43 | 0.507 | 0.371 | 0.985 | 0.493 |
| 8.47 | 0.506 | 0.342 | 0.989 | 0.012 |

Hop 34 takes the ion from the site of atom 57 in cell [0 0 0] to that of atom 52. At the highest image its neighbours are N at 2.07, H at 2.12, H at 2.12, Ti at 2.44, Ti at 2.45, Ti at 2.54 Å.

| Path (Å) | x | y | z | Energy (eV) |
| --- | --- | --- | --- | --- |
| 0.00 | 0.170 | 0.010 | 0.989 | 0.013 |
| 1.14 | 0.169 | 0.013 | 0.987 | 0.777 |
| 2.28 | 0.168 | 0.031 | 0.982 | 3.079 |
| 3.44 | 0.167 | 0.051 | 0.977 | 3.982 |
| 4.59 | 0.161 | 0.209 | 0.955 | 7.594 |
| 5.73 | 0.152 | 0.414 | 0.935 | 10.569 |
| 7.64 | 0.135 | 0.705 | 0.890 | 4.794 |
| 9.53 | 0.130 | 0.748 | 0.882 | 2.305 |
| 11.43 | 0.133 | 0.763 | 0.880 | 0.794 |

Hop 35 takes the ion from the site of atom 55 in cell [0 1 0] to that of atom 50. At the highest image its neighbours are N at 1.88, N at 2.22, Ti at 2.22, Ti at 2.22, N at 2.53, N at 2.56 Å.

| Path (Å) | x | y | z | Energy (eV) |
| --- | --- | --- | --- | --- |
| 0.00 | 0.672 | 1.355 | 0.490 | 0.013 |
| 1.07 | 0.669 | 1.339 | 0.486 | 0.286 |
| 2.15 | 0.665 | 1.244 | 0.478 | 4.026 |
| 3.24 | 0.665 | 1.086 | 0.472 | 9.572 |
| 4.32 | 0.658 | 0.932 | 0.455 | 11.527 |
| 5.38 | 0.648 | 0.806 | 0.427 | 8.317 |
| 6.44 | 0.630 | 0.745 | 0.393 | 4.976 |
| 7.50 | 0.635 | 0.751 | 0.383 | 1.922 |
| 8.56 | 0.637 | 0.747 | 0.381 | 0.918 |

Hop 36 takes the ion from the site of atom 56 in cell [1 0 0] to that of atom 53. At the highest image its neighbours are N at 1.88, Ti at 2.21, N at 2.22, Ti at 2.24, N at 2.51, N at 2.59 Å.

| Path (Å) | x | y | z | Energy (eV) |
| --- | --- | --- | --- | --- |
| 0.00 | 1.476 | 0.080 | 0.881 | 0.918 |
| 1.11 | 1.469 | 0.085 | 0.882 | 1.598 |
| 2.21 | 1.473 | 0.065 | 0.893 | 4.795 |
| 3.31 | 1.406 | 0.133 | 0.925 | 8.116 |
| 4.41 | 1.269 | 0.269 | 0.954 | 11.513 |
| 5.55 | 1.099 | 0.429 | 0.973 | 9.358 |
| 6.69 | 0.936 | 0.591 | 0.979 | 3.416 |
| 7.83 | 0.843 | 0.680 | 0.988 | 0.161 |
| 8.98 | 0.832 | 0.689 | 0.990 | 0.011 |

A hop's forward barrier is its saddle less its start, and its backward one the saddle less its end. The last column is the furthest that any other atom ends from where it began, which is large when the hop rearranges its surroundings.

| Hop | Length (Å) | Start (eV) | Saddle (eV) | End (eV) | Forward (eV) | Back (eV) | Steps | Others move (Å) |
| --- | --- | --- | --- | --- | --- | --- | --- | --- |
| 1 | 2.95 | 0.008 | 4.218 | 0.760 | 4.211 | 3.458 | 98 | 0.63 |
| 2 | 2.95 | 0.014 | 4.199 | 0.760 | 4.185 | 3.440 | 125 | 0.64 |
| 3 | 2.95 | 0.761 | 4.200 | 0.010 | 3.439 | 4.190 | 139 | 0.63 |
| 4 | 2.95 | 0.792 | 4.199 | 0.014 | 3.407 | 4.185 | 158 | 0.51 |
| 5 | 2.97 | 0.013 | 4.294 | 0.918 | 4.281 | 3.376 | 121 | 0.62 |
| 6 | 2.97 | 0.014 | 4.311 | 0.918 | 4.297 | 3.394 | 143 | 0.62 |
| 7 | 2.97 | 0.760 | 4.269 | 0.014 | 3.509 | 4.256 | 77 | 0.53 |
| 8 | 2.97 | 0.012 | 4.312 | 0.793 | 4.300 | 3.519 | 75 | 0.38 |
| 9 | 2.98 | 0.917 | 4.371 | 0.011 | 3.455 | 4.360 | 85 | 0.54 |
| 10 | 3.00 | 0.016 | 3.024 | 0.015 | 3.008 | 3.009 | 188 | 0.33 |
| 11 | 3.00 | 0.013 | 3.003 | 0.008 | 2.990 | 2.995 | 106 | 0.33 |
| 12 | 3.00 | 0.011 | 3.005 | 0.009 | 2.994 | 2.996 | 90 | 0.32 |
| 13 | 3.00 | did not converge |  |  |  |  |  |  |
| 14 | 3.00 | 0.919 | 4.201 | 0.761 | 3.282 | 3.441 | 321 | 0.40 |
| 15 | 3.00 | did not converge |  |  |  |  |  |  |
| 16 | 3.02 | did not converge |  |  |  |  |  |  |
| 17 | 3.02 | did not converge |  |  |  |  |  |  |
| 18 | 3.02 | did not converge |  |  |  |  |  |  |
| 19 | 3.02 | did not converge |  |  |  |  |  |  |
| 20 | 3.02 | did not converge |  |  |  |  |  |  |
| 21 | 3.02 | 0.761 | 4.212 | 0.918 | 3.451 | 3.295 | 168 | 0.39 |
| 22 | 3.02 | did not converge |  |  |  |  |  |  |
| 23 | 3.02 | did not converge |  |  |  |  |  |  |
| 24 | 3.02 | did not converge |  |  |  |  |  |  |
| 25 | 3.02 | did not converge |  |  |  |  |  |  |
| 26 | 3.02 | did not converge |  |  |  |  |  |  |
| 27 | 3.02 | did not converge |  |  |  |  |  |  |
| 28 | 4.21 | 0.014 | 11.554 | 0.761 | 11.540 | 10.794 | 102 | 0.64 |
| 29 | 4.21 | 0.014 | 11.556 | 0.761 | 11.542 | 10.795 | 127 | 0.64 |
| 30 | 4.22 | 0.919 | 11.782 | 0.007 | 10.864 | 11.775 | 116 | 0.62 |
| 31 | 4.23 | 0.792 | 10.545 | 0.006 | 9.753 | 10.539 | 286 | 0.34 |
| 32 | 4.23 | 0.794 | 10.576 | 0.010 | 9.782 | 10.566 | 238 | 0.34 |
| 33 | 4.23 | 0.761 | 11.384 | 0.012 | 10.623 | 11.372 | 132 | 0.54 |
| 34 | 4.23 | 0.013 | 10.569 | 0.794 | 10.556 | 9.775 | 290 | 0.34 |
| 35 | 4.24 | 0.013 | 11.527 | 0.918 | 11.515 | 10.610 | 157 | 0.54 |
| 36 | 4.24 | 0.918 | 11.513 | 0.011 | 10.595 | 11.502 | 209 | 0.52 |

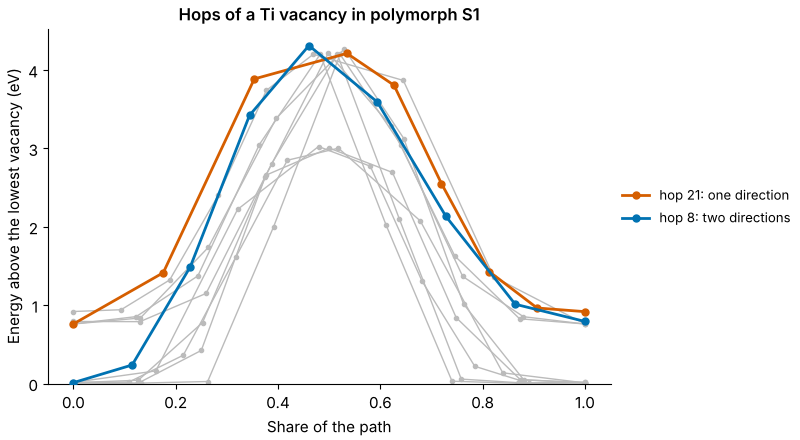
The energy along the ten lowest hops of a Ti vacancy in polymorph S1, and 1 more that opens a way across, with a point for each image of the band. The coloured ones are those that first open a way across the crystal.

The ends also give a vacancy's energy on each kind of site. Where the lowest and highest differ, the vacancy can relax in more than one way.

| Atoms | Lowest end (eV) | Highest end (eV) |
| --- | --- | --- |
| 58 and 60 | 0.006 | 0.011 |
| 54 and 56 | 0.011 | 0.015 |
| 50 and 52 | 0.013 | 0.016 |
| 57 and 59 | 0.760 | 0.794 |
| 49 and 51 | 0.760 | 0.792 |
| 53 and 55 | 0.917 | 0.919 |

An easy hop may only rattle a vacancy between two sites. So the hops and their copies under the symmetry were added in order of their saddles, until they joined a site to its own image in another cell. That saddle, measured from the lowest vacancy, is the barrier to crossing the crystal.

| Crosses | Barrier (eV) | Set by hop |
| --- | --- | --- |
| along [1 −1 0] | 4.212 | 21 |
| within the (0 0 1) planes | 4.312 | 8 |

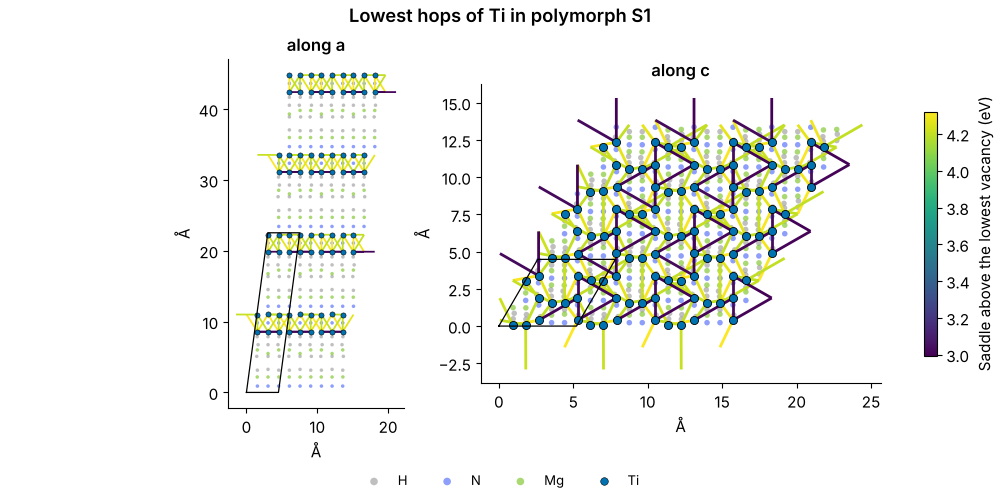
The Ti sites of polymorph S1 (outlined) and the hops between them whose saddles lie at most 4.31 eV above the lowest vacancy, drawn as straight lines and coloured by that height. They cross the crystal within the (0 0 1) planes. The black outline is the smallest cell (a, b, c = 5.22, 5.22, 22.74 Å; α, β, γ = 83°, 90°, 60°), whose axes needn't be the conventional cell's. Hops that overlap in projection may lie at different depths.

A vacancy's strain and charge reach its images, so the limiting hops were found again in 4×4×1 cells (960 sites, 17.9 Å wide). The largest of the changes in a hop's forward barrier, its backward barrier and its saddle's height above the band's lowest point is taken as the error, or 0.01 eV if it's less.

| Hop | The band's energies in the larger box (eV) | Forward and back there (eV) | In the first box (eV) |
| --- | --- | --- | --- |
| 8 | 0.000, 0.189, 1.399, 3.346, 4.242, 3.580, 2.179, 1.041, 0.805 | 4.242, 3.437 | 4.300, 3.519 |
| 21 | 0.000, 0.027, 0.210, 0.830, 1.974, 3.098, 3.430, 2.060, 0.155 | 3.430, 3.276 | 3.451, 3.295 |

A Ti vacancy crosses the crystal along [1 −1 0] over 4.21 ± 0.02 eV and within the (0 0 1) planes over 4.31 ± 0.08 eV. The error is the change in the limiting hop's own barrier in a larger box,
  though a way in more directions may need an earlier row's hop too, and share its error. It leaves out any change in that hop's height above the lowest vacancy, and the potential's own error. No chain of the hops tried crosses it in the third direction. Of the 36 bands, 13 did not converge and are left out, so an easier way may exist.

With no vacancies put in, no diffusion of Ti through the framework was resolved in 20 ps at up to 1325 K.

### Hops of an N vacancy

Taking out one N ion leaves a cell of charge +3, by the nominal charges, and that was given to the potential. The box was 2×3×1 cells, with 360 sites and a width of 9.0 Å. All energies are differences at one charge. In Cc the cell's 12 N sites are of 6 kinds, with 90 distinct hops of up to 6.5 Å. The shortest, and any others needed to join the sites, were calculated, 36 in all. A longer hop, or a way through another element's sites, can be easier, so the barriers below are upper bounds in that respect.

For each hop both ends were relaxed, and a band of seven images between them was relaxed with its highest image climbing to the saddle, until no nudged force was over 0.03 eV/Å. Each band follows, with the moving ion's fractional coordinates. Energies are measured from the lowest point of all the bands, which is the vacancy's lowest form and can lie between two sites. A band can settle on a ridge or fail to converge, so those that failed, and those within 0.25 eV of the highest crossing, were tried twice more from other starts. The lowest is kept.

Hop 1 takes the ion from the site of atom 32 in cell [−1 1 −1] to that of atom 29. At the highest image its neighbours are Ti at 1.82, Ti at 1.82, Ti at 2.21, N at 2.55, N at 2.57, Ti at 2.59 Å.

| Path (Å) | x | y | z | Energy (eV) |
| --- | --- | --- | --- | --- |
| 0.00 | -0.179 | 1.051 | -0.064 | 0.001 |
| 0.50 | -0.170 | 1.040 | -0.061 | 0.081 |
| 0.99 | -0.118 | 0.984 | -0.048 | 1.297 |
| 1.47 | -0.053 | 0.915 | -0.033 | 3.174 |
| 1.96 | 0.016 | 0.841 | -0.019 | 3.965 |
| 2.47 | 0.080 | 0.771 | -0.002 | 3.301 |
| 2.98 | 0.126 | 0.718 | 0.016 | 1.825 |
| 3.50 | 0.166 | 0.672 | 0.033 | 0.711 |
| 4.03 | 0.180 | 0.655 | 0.039 | 0.565 |

Hop 2 takes the ion from the site of atom 34 in cell [−1 1 0] to that of atom 31. At the highest image its neighbours are Ti at 1.82, Ti at 1.82, Ti at 2.21, N at 2.55, N at 2.56, Ti at 2.59 Å.

| Path (Å) | x | y | z | Energy (eV) |
| --- | --- | --- | --- | --- |
| 0.00 | -0.013 | 1.384 | 0.436 | 0.002 |
| 0.49 | -0.012 | 1.371 | 0.440 | 0.107 |
| 0.97 | -0.007 | 1.314 | 0.453 | 1.382 |
| 1.45 | -0.002 | 1.245 | 0.467 | 3.227 |
| 1.92 | 0.002 | 1.173 | 0.481 | 3.968 |
| 2.41 | 0.008 | 1.106 | 0.497 | 3.350 |
| 2.90 | 0.014 | 1.055 | 0.515 | 1.937 |
| 3.41 | 0.019 | 1.010 | 0.531 | 0.771 |
| 3.91 | 0.021 | 0.989 | 0.539 | 0.564 |

Hop 3 takes the ion from the site of atom 35 in cell [0 0 0] to that of atom 30. At the highest image its neighbours are Ti at 1.82, Ti at 1.82, Ti at 2.21, N at 2.55, N at 2.57, Ti at 2.59 Å.

| Path (Å) | x | y | z | Energy (eV) |
| --- | --- | --- | --- | --- |
| 0.00 | 0.362 | 0.309 | 0.539 | 0.509 |
| 0.52 | 0.375 | 0.298 | 0.531 | 0.718 |
| 1.03 | 0.404 | 0.273 | 0.515 | 1.884 |
| 1.52 | 0.438 | 0.245 | 0.497 | 3.308 |
| 2.02 | 0.489 | 0.200 | 0.481 | 3.925 |
| 2.46 | 0.543 | 0.150 | 0.468 | 3.273 |
| 2.91 | 0.595 | 0.103 | 0.454 | 1.587 |
| 3.37 | 0.639 | 0.063 | 0.441 | 0.194 |
| 3.82 | 0.653 | 0.051 | 0.436 | 0.001 |

Hop 4 takes the ion from the site of atom 35 in cell [0 0 0] to that of atom 26. At the highest image its neighbours are Ti at 1.82, Ti at 1.82, Ti at 2.21, N at 2.55, N at 2.57, Ti at 2.59 Å.

| Path (Å) | x | y | z | Energy (eV) |
| --- | --- | --- | --- | --- |
| 0.00 | 0.356 | 0.322 | 0.539 | 0.509 |
| 0.51 | 0.353 | 0.344 | 0.531 | 0.743 |
| 1.01 | 0.346 | 0.390 | 0.514 | 1.926 |
| 1.50 | 0.340 | 0.441 | 0.497 | 3.320 |
| 1.99 | 0.335 | 0.508 | 0.481 | 3.926 |
| 2.43 | 0.331 | 0.575 | 0.468 | 3.281 |
| 2.87 | 0.326 | 0.640 | 0.455 | 1.604 |
| 3.33 | 0.322 | 0.697 | 0.442 | 0.205 |
| 3.79 | 0.320 | 0.717 | 0.436 | 0.001 |

Hop 5 takes the ion from the site of atom 36 in cell [0 0 −1] to that of atom 29. At the highest image its neighbours are Ti at 1.82, Ti at 1.82, Ti at 2.21, N at 2.56, N at 2.57, Ti at 2.59 Å.

| Path (Å) | x | y | z | Energy (eV) |
| --- | --- | --- | --- | --- |
| 0.00 | 0.154 | 0.384 | -0.064 | 0.000 |
| 0.45 | 0.156 | 0.397 | -0.059 | 0.189 |
| 0.91 | 0.160 | 0.436 | -0.046 | 1.572 |
| 1.37 | 0.165 | 0.484 | -0.032 | 3.282 |
| 1.81 | 0.169 | 0.534 | -0.019 | 3.928 |
| 2.31 | 0.174 | 0.580 | -0.002 | 3.277 |
| 2.81 | 0.180 | 0.608 | 0.016 | 1.831 |
| 3.32 | 0.185 | 0.633 | 0.032 | 0.687 |
| 3.84 | 0.187 | 0.643 | 0.039 | 0.511 |

Hop 6 takes the ion from the site of atom 31 in cell [1 −1 0] to that of atom 30. At the highest image its neighbours are Ti at 1.82, Ti at 1.82, Ti at 2.22, N at 2.57, N at 2.57, Ti at 2.61 Å.

| Path (Å) | x | y | z | Energy (eV) |
| --- | --- | --- | --- | --- |
| 0.00 | 1.014 | -0.016 | 0.539 | 0.509 |
| 0.51 | 0.997 | -0.013 | 0.531 | 0.710 |
| 1.02 | 0.957 | -0.002 | 0.515 | 1.875 |
| 1.52 | 0.910 | 0.010 | 0.497 | 3.298 |
| 2.00 | 0.848 | 0.021 | 0.481 | 3.903 |
| 2.45 | 0.785 | 0.030 | 0.468 | 3.235 |
| 2.90 | 0.725 | 0.038 | 0.454 | 1.556 |
| 3.36 | 0.672 | 0.047 | 0.441 | 0.188 |
| 3.82 | 0.654 | 0.050 | 0.436 | 0.001 |

Hop 7 takes the ion from the site of atom 35 in cell [1 0 0] to that of atom 34. At the highest image its neighbours are Ti at 1.82, Ti at 1.82, Ti at 2.21, N at 2.56, N at 2.57, Ti at 2.61 Å.

| Path (Å) | x | y | z | Energy (eV) |
| --- | --- | --- | --- | --- |
| 0.00 | 1.349 | 0.316 | 0.539 | 0.564 |
| 0.48 | 1.322 | 0.323 | 0.528 | 0.935 |
| 0.95 | 1.285 | 0.334 | 0.512 | 2.131 |
| 1.41 | 1.241 | 0.345 | 0.496 | 3.411 |
| 1.87 | 1.181 | 0.355 | 0.481 | 3.945 |
| 2.32 | 1.118 | 0.363 | 0.468 | 3.270 |
| 2.76 | 1.057 | 0.372 | 0.455 | 1.574 |
| 3.22 | 1.005 | 0.381 | 0.441 | 0.182 |
| 3.68 | 0.987 | 0.384 | 0.436 | 0.002 |

Hop 8 takes the ion from the site of atom 31 in cell [0 0 0] to that of atom 26. At the highest image its neighbours are Ti at 1.82, Ti at 1.82, Ti at 2.21, N at 2.56, N at 2.57, Ti at 2.60 Å.

| Path (Å) | x | y | z | Energy (eV) |
| --- | --- | --- | --- | --- |
| 0.00 | 0.026 | 0.977 | 0.539 | 0.509 |
| 0.49 | 0.044 | 0.962 | 0.529 | 0.812 |
| 0.97 | 0.074 | 0.938 | 0.513 | 2.003 |
| 1.45 | 0.107 | 0.911 | 0.496 | 3.345 |
| 1.92 | 0.157 | 0.866 | 0.481 | 3.924 |
| 2.35 | 0.209 | 0.818 | 0.468 | 3.309 |
| 2.78 | 0.259 | 0.773 | 0.455 | 1.699 |
| 3.22 | 0.302 | 0.733 | 0.443 | 0.264 |
| 3.67 | 0.320 | 0.718 | 0.436 | 0.001 |

Hop 9 takes the ion from the site of atom 29 in cell [0 0 1] to that of atom 28. At the highest image its neighbours are Ti at 1.82, Ti at 1.82, Ti at 2.21, N at 2.56, N at 2.57, Ti at 2.61 Å.

| Path (Å) | x | y | z | Energy (eV) |
| --- | --- | --- | --- | --- |
| 0.00 | 0.193 | 0.649 | 1.039 | 0.509 |
| 0.45 | 0.212 | 0.656 | 1.029 | 0.833 |
| 0.92 | 0.239 | 0.666 | 1.013 | 1.993 |
| 1.40 | 0.272 | 0.678 | 0.996 | 3.324 |
| 1.87 | 0.323 | 0.688 | 0.981 | 3.902 |
| 2.29 | 0.375 | 0.696 | 0.968 | 3.298 |
| 2.71 | 0.423 | 0.704 | 0.956 | 1.757 |
| 3.13 | 0.466 | 0.713 | 0.943 | 0.320 |
| 3.58 | 0.486 | 0.718 | 0.936 | 0.001 |

Hop 10 takes the ion from the site of atom 31 in cell [1 −1 0] to that of atom 27. At the highest image its neighbours are Ti at 1.81, Mg at 1.96, Mg at 2.42, Mg at 2.42, H at 2.49, N at 2.73 Å. The tries that converged had saddles at 3.436, 3.437 and 3.439 eV.

| Path (Å) | x | y | z | Energy (eV) |
| --- | --- | --- | --- | --- |
| 0.00 | 1.017 | -0.011 | 0.540 | 0.001 |
| 0.54 | 1.008 | 0.021 | 0.544 | 0.306 |
| 1.06 | 0.977 | 0.095 | 0.550 | 1.346 |
| 1.59 | 0.923 | 0.192 | 0.555 | 2.725 |
| 2.12 | 0.862 | 0.302 | 0.558 | 3.436 |
| 2.65 | 0.812 | 0.415 | 0.555 | 2.726 |
| 3.19 | 0.764 | 0.521 | 0.550 | 1.336 |
| 3.72 | 0.716 | 0.604 | 0.544 | 0.285 |
| 4.25 | 0.691 | 0.642 | 0.540 | 0.001 |

Hop 11 takes the ion from the site of atom 29 in cell [1 0 0] to that of atom 25. At the highest image its neighbours are Ti at 1.81, Mg at 1.96, Mg at 2.43, Mg at 2.43, H at 2.49, N at 2.74 Å. The tries that converged had saddles at 3.433, 3.435 and 3.433 eV.

| Path (Å) | x | y | z | Energy (eV) |
| --- | --- | --- | --- | --- |
| 0.00 | 1.185 | 0.646 | 0.040 | 0.001 |
| 0.56 | 1.175 | 0.620 | 0.043 | 0.288 |
| 1.10 | 1.143 | 0.569 | 0.050 | 1.361 |
| 1.64 | 1.088 | 0.520 | 0.055 | 2.745 |
| 2.16 | 1.029 | 0.468 | 0.058 | 3.433 |
| 2.71 | 0.977 | 0.407 | 0.055 | 2.705 |
| 3.25 | 0.928 | 0.355 | 0.049 | 1.302 |
| 3.79 | 0.881 | 0.326 | 0.043 | 0.263 |
| 4.33 | 0.857 | 0.319 | 0.040 | 0.001 |

Hop 12 takes the ion from the site of atom 35 in cell [−1 1 0] to that of atom 31. At the highest image its neighbours are Ti at 1.81, Mg at 1.96, Mg at 2.43, Mg at 2.43, H at 2.49, N at 2.74 Å. The tries that converged had saddles at 3.430, 3.431 and 3.433 eV.

| Path (Å) | x | y | z | Energy (eV) |
| --- | --- | --- | --- | --- |
| 0.00 | -0.639 | 1.313 | 0.540 | 0.001 |
| 0.55 | -0.602 | 1.286 | 0.543 | 0.294 |
| 1.10 | -0.520 | 1.235 | 0.550 | 1.366 |
| 1.63 | -0.416 | 1.186 | 0.555 | 2.746 |
| 2.16 | -0.305 | 1.135 | 0.558 | 3.430 |
| 2.69 | -0.193 | 1.074 | 0.555 | 2.711 |
| 3.23 | -0.093 | 1.022 | 0.550 | 1.317 |
| 3.77 | -0.016 | 0.993 | 0.543 | 0.268 |
| 4.31 | 0.016 | 0.985 | 0.540 | 0.001 |

Hop 13 takes the ion from the site of atom 36 in cell [0 0 0] to that of atom 28. At the highest image its neighbours are Ti at 1.83, Ti at 1.85, H at 2.16, Ti at 2.18, Ti at 2.19, N at 2.42 Å.

| Path (Å) | x | y | z | Energy (eV) |
| --- | --- | --- | --- | --- |
| 0.00 | 0.154 | 0.386 | 0.936 | 0.509 |
| 0.57 | 0.165 | 0.393 | 0.935 | 0.637 |
| 1.13 | 0.225 | 0.429 | 0.933 | 2.061 |
| 1.68 | 0.303 | 0.459 | 0.930 | 3.991 |
| 2.22 | 0.381 | 0.491 | 0.927 | 4.664 |
| 2.76 | 0.413 | 0.569 | 0.930 | 3.998 |
| 3.31 | 0.442 | 0.647 | 0.933 | 2.062 |
| 3.87 | 0.477 | 0.706 | 0.935 | 0.635 |
| 4.45 | 0.486 | 0.717 | 0.936 | 0.509 |

Hop 14 takes the ion from the site of atom 36 in cell [0 0 0] to that of atom 32. At the highest image its neighbours are Ti at 1.83, Ti at 1.84, Ti at 2.15, Ti at 2.18, H at 2.19, N at 2.40 Å.

| Path (Å) | x | y | z | Energy (eV) |
| --- | --- | --- | --- | --- |
| 0.00 | 0.155 | 0.383 | 0.936 | 0.564 |
| 0.66 | 0.161 | 0.382 | 0.936 | 0.592 |
| 1.31 | 0.241 | 0.354 | 0.933 | 1.612 |
| 1.94 | 0.361 | 0.326 | 0.928 | 3.887 |
| 2.56 | 0.487 | 0.295 | 0.925 | 4.656 |
| 3.21 | 0.616 | 0.196 | 0.929 | 3.762 |
| 3.85 | 0.741 | 0.102 | 0.933 | 1.398 |
| 4.51 | 0.813 | 0.055 | 0.936 | 0.551 |
| 5.17 | 0.818 | 0.052 | 0.936 | 0.509 |

Hop 15 takes the ion from the site of atom 30 in cell [−1 1 0] to that of atom 26. At the highest image its neighbours are Ti at 1.83, Ti at 1.85, H at 2.16, Ti at 2.18, Ti at 2.18, N at 2.42 Å.

| Path (Å) | x | y | z | Energy (eV) |
| --- | --- | --- | --- | --- |
| 0.00 | -0.345 | 1.050 | 0.436 | 0.509 |
| 0.59 | -0.331 | 1.043 | 0.435 | 0.595 |
| 1.17 | -0.241 | 0.986 | 0.433 | 1.894 |
| 1.74 | -0.130 | 0.906 | 0.430 | 3.937 |
| 2.30 | -0.016 | 0.825 | 0.427 | 4.657 |
| 2.86 | 0.099 | 0.791 | 0.430 | 3.944 |
| 3.43 | 0.211 | 0.760 | 0.433 | 1.924 |
| 4.01 | 0.304 | 0.725 | 0.436 | 0.603 |
| 4.60 | 0.318 | 0.719 | 0.436 | 0.509 |

Hop 16 takes the ion from the site of atom 34 in cell [0 −1 0] to that of atom 30. At the highest image its neighbours are Ti at 1.83, Ti at 1.84, Ti at 2.14, Ti at 2.19, H at 2.21, N at 2.40 Å.

| Path (Å) | x | y | z | Energy (eV) |
| --- | --- | --- | --- | --- |
| 0.00 | 0.986 | -0.614 | 0.436 | 0.510 |
| 0.57 | 0.980 | -0.595 | 0.435 | 0.642 |
| 1.13 | 0.947 | -0.500 | 0.432 | 2.102 |
| 1.68 | 0.920 | -0.392 | 0.428 | 4.071 |
| 2.22 | 0.892 | -0.282 | 0.425 | 4.697 |
| 2.76 | 0.813 | -0.173 | 0.428 | 4.161 |
| 3.31 | 0.733 | -0.069 | 0.432 | 2.301 |
| 3.87 | 0.671 | 0.025 | 0.435 | 0.742 |
| 4.43 | 0.655 | 0.050 | 0.436 | 0.565 |

Hop 17 takes the ion from the site of atom 34 in cell [−1 0 0] to that of atom 26. At the highest image its neighbours are Ti at 1.83, Ti at 1.84, Ti at 2.15, Ti at 2.17, H at 2.19, N at 2.40 Å.

| Path (Å) | x | y | z | Energy (eV) |
| --- | --- | --- | --- | --- |
| 0.00 | -0.013 | 0.385 | 0.436 | 0.509 |
| 0.68 | -0.011 | 0.388 | 0.436 | 0.550 |
| 1.35 | 0.014 | 0.434 | 0.433 | 1.363 |
| 2.01 | 0.046 | 0.530 | 0.429 | 3.769 |
| 2.66 | 0.078 | 0.629 | 0.425 | 4.656 |
| 3.30 | 0.174 | 0.661 | 0.429 | 3.821 |
| 3.94 | 0.266 | 0.690 | 0.433 | 1.505 |
| 4.60 | 0.316 | 0.716 | 0.436 | 0.585 |
| 5.27 | 0.319 | 0.717 | 0.436 | 0.565 |

Hop 18 takes the ion from the site of atom 32 in cell [0 0 0] to that of atom 28. At the highest image its neighbours are Ti at 1.83, Ti at 1.83, Ti at 2.16, Ti at 2.19, H at 2.19, N at 2.40 Å.

| Path (Å) | x | y | z | Energy (eV) |
| --- | --- | --- | --- | --- |
| 0.00 | 0.819 | 0.053 | 0.936 | 0.510 |
| 0.54 | 0.805 | 0.076 | 0.935 | 0.662 |
| 1.09 | 0.743 | 0.171 | 0.933 | 2.156 |
| 1.64 | 0.662 | 0.279 | 0.929 | 4.088 |
| 2.17 | 0.582 | 0.389 | 0.926 | 4.703 |
| 2.71 | 0.552 | 0.496 | 0.929 | 4.128 |
| 3.24 | 0.528 | 0.597 | 0.932 | 2.305 |
| 3.76 | 0.498 | 0.688 | 0.935 | 0.777 |
| 4.30 | 0.487 | 0.716 | 0.936 | 0.564 |

Hop 19 takes the ion from the site of atom 34 in cell [0 0 0] to that of atom 30. At the highest image its neighbours are Ti at 1.83, Ti at 1.84, Ti at 2.16, H at 2.19, Ti at 2.20, N at 2.42 Å.

| Path (Å) | x | y | z | Energy (eV) |
| --- | --- | --- | --- | --- |
| 0.00 | 0.986 | 0.384 | 0.436 | 0.509 |
| 0.55 | 0.972 | 0.376 | 0.435 | 0.677 |
| 1.09 | 0.910 | 0.345 | 0.433 | 2.167 |
| 1.63 | 0.832 | 0.321 | 0.429 | 4.065 |
| 2.15 | 0.753 | 0.294 | 0.426 | 4.705 |
| 2.68 | 0.721 | 0.217 | 0.429 | 4.145 |
| 3.22 | 0.697 | 0.135 | 0.432 | 2.323 |
| 3.77 | 0.665 | 0.069 | 0.435 | 0.762 |
| 4.33 | 0.654 | 0.052 | 0.436 | 0.565 |

Hop 20 takes the ion from the site of atom 36 in cell [1 −1 0] to that of atom 32. At the highest image its neighbours are Ti at 1.83, Ti at 1.84, Ti at 2.15, Ti at 2.19, H at 2.20, N at 2.40 Å.

| Path (Å) | x | y | z | Energy (eV) |
| --- | --- | --- | --- | --- |
| 0.00 | 1.152 | -0.614 | 0.936 | 0.564 |
| 0.56 | 1.139 | -0.593 | 0.935 | 0.705 |
| 1.12 | 1.076 | -0.496 | 0.932 | 2.185 |
| 1.68 | 0.992 | -0.386 | 0.928 | 4.114 |
| 2.24 | 0.910 | -0.270 | 0.925 | 4.701 |
| 2.79 | 0.883 | -0.163 | 0.929 | 4.050 |
| 3.35 | 0.858 | -0.057 | 0.932 | 2.027 |
| 3.92 | 0.826 | 0.034 | 0.935 | 0.620 |
| 4.50 | 0.821 | 0.049 | 0.936 | 0.510 |

Hop 21 takes the ion from the site of atom 36 in cell [1 0 0] to that of atom 28. At the highest image its neighbours are Ti at 1.83, Ti at 1.85, H at 2.16, Ti at 2.18, Ti at 2.19, N at 2.42 Å.

| Path (Å) | x | y | z | Energy (eV) |
| --- | --- | --- | --- | --- |
| 0.00 | 1.151 | 0.385 | 0.936 | 0.510 |
| 0.59 | 1.136 | 0.394 | 0.935 | 0.605 |
| 1.16 | 1.043 | 0.454 | 0.933 | 1.924 |
| 1.72 | 0.933 | 0.537 | 0.930 | 3.929 |
| 2.29 | 0.817 | 0.621 | 0.927 | 4.662 |
| 2.84 | 0.705 | 0.652 | 0.930 | 3.963 |
| 3.40 | 0.596 | 0.678 | 0.933 | 1.976 |
| 3.98 | 0.503 | 0.711 | 0.936 | 0.614 |
| 4.56 | 0.489 | 0.717 | 0.936 | 0.509 |

Hop 22 takes the ion from the site of atom 35 in cell [0 1 0] to that of atom 31. At the highest image its neighbours are Ti at 1.81, Mg at 1.96, Mg at 2.41, Mg at 2.43, H at 2.50, N at 2.74 Å. The tries that converged had saddles at 3.476, 3.475 and 3.477 eV.

| Path (Å) | x | y | z | Energy (eV) |
| --- | --- | --- | --- | --- |
| 0.00 | 0.354 | 1.312 | 0.540 | 0.001 |
| 0.70 | 0.350 | 1.311 | 0.540 | 0.031 |
| 1.40 | 0.313 | 1.285 | 0.546 | 0.699 |
| 2.08 | 0.255 | 1.220 | 0.554 | 2.381 |
| 2.77 | 0.194 | 1.138 | 0.558 | 3.475 |
| 3.46 | 0.113 | 1.078 | 0.553 | 2.391 |
| 4.15 | 0.050 | 1.022 | 0.546 | 0.686 |
| 4.84 | 0.026 | 0.988 | 0.540 | 0.028 |
| 5.54 | 0.023 | 0.985 | 0.540 | 0.001 |

Hop 23 takes the ion from the site of atom 29 in cell [1 −1 0] to that of atom 25. At the highest image its neighbours are Ti at 1.81, Mg at 1.96, Mg at 2.42, Mg at 2.42, H at 2.50, N at 2.73 Å. The tries that converged had saddles at 3.487, 3.487 and 3.479 eV.

| Path (Å) | x | y | z | Energy (eV) |
| --- | --- | --- | --- | --- |
| 0.00 | 1.186 | -0.347 | 0.040 | 0.001 |
| 0.60 | 1.185 | -0.344 | 0.039 | 0.014 |
| 1.20 | 1.169 | -0.323 | 0.042 | 0.227 |
| 1.78 | 1.124 | -0.248 | 0.049 | 1.253 |
| 2.34 | 1.077 | -0.145 | 0.055 | 2.713 |
| 2.90 | 1.026 | -0.030 | 0.058 | 3.479 |
| 3.83 | 0.919 | 0.163 | 0.050 | 1.731 |
| 4.77 | 0.862 | 0.298 | 0.041 | 0.074 |
| 5.73 | 0.858 | 0.311 | 0.040 | 0.001 |

Hop 24 takes the ion from the site of atom 33 in cell [0 0 0] to that of atom 29. At the highest image its neighbours are Ti at 1.81, Mg at 1.96, Mg at 2.42, Mg at 2.43, H at 2.50, N at 2.74 Å. The tries that converged had saddles at 3.472, 3.473 and 3.478 eV.

| Path (Å) | x | y | z | Energy (eV) |
| --- | --- | --- | --- | --- |
| 0.00 | 0.520 | 0.979 | 0.040 | 0.001 |
| 0.71 | 0.517 | 0.976 | 0.040 | 0.030 |
| 1.39 | 0.498 | 0.933 | 0.045 | 0.689 |
| 2.08 | 0.441 | 0.867 | 0.053 | 2.370 |
| 2.77 | 0.363 | 0.801 | 0.058 | 3.472 |
| 3.46 | 0.298 | 0.724 | 0.053 | 2.378 |
| 4.17 | 0.232 | 0.669 | 0.045 | 0.654 |
| 4.88 | 0.192 | 0.653 | 0.040 | 0.025 |
| 5.58 | 0.188 | 0.651 | 0.040 | 0.001 |

Hop 25 takes the ion from the site of atom 33 in cell [1 −1 0] to that of atom 25. At the highest image its neighbours are Ti at 1.81, Mg at 1.96, Mg at 2.43, Mg at 2.43, H at 2.50, N at 2.74 Å. The tries that converged had saddles at 3.476, 3.470 and 3.478 eV.

| Path (Å) | x | y | z | Energy (eV) |
| --- | --- | --- | --- | --- |
| 0.00 | 1.519 | -0.018 | 0.040 | 0.002 |
| 0.74 | 1.515 | -0.015 | 0.039 | 0.023 |
| 1.47 | 1.459 | 0.019 | 0.045 | 0.625 |
| 2.18 | 1.338 | 0.077 | 0.053 | 2.362 |
| 2.88 | 1.195 | 0.138 | 0.058 | 3.470 |
| 3.59 | 1.046 | 0.223 | 0.053 | 2.314 |
| 4.31 | 0.920 | 0.288 | 0.045 | 0.583 |
| 5.03 | 0.863 | 0.311 | 0.040 | 0.021 |
| 5.75 | 0.859 | 0.314 | 0.040 | 0.001 |

Hop 26 takes the ion from the site of atom 35 in cell [0 1 0] to that of atom 27. At the highest image its neighbours are Ti at 1.81, Mg at 1.96, Mg at 2.43, Mg at 2.43, H at 2.50, N at 2.73 Å. The tries that converged had saddles at 3.486, 3.484 and 3.482 eV.

| Path (Å) | x | y | z | Energy (eV) |
| --- | --- | --- | --- | --- |
| 0.00 | 0.358 | 1.311 | 0.540 | 0.001 |
| 0.70 | 0.361 | 1.305 | 0.540 | 0.031 |
| 1.40 | 0.404 | 1.239 | 0.546 | 0.723 |
| 2.07 | 0.467 | 1.114 | 0.553 | 2.398 |
| 2.76 | 0.532 | 0.969 | 0.557 | 3.482 |
| 3.46 | 0.611 | 0.827 | 0.553 | 2.350 |
| 4.17 | 0.667 | 0.710 | 0.545 | 0.629 |
| 4.85 | 0.684 | 0.657 | 0.540 | 0.024 |
| 5.53 | 0.685 | 0.652 | 0.540 | 0.001 |

Hop 27 takes the ion from the site of atom 31 in cell [0 0 0] to that of atom 27. At the highest image its neighbours are Ti at 1.81, Mg at 1.96, Mg at 2.42, Mg at 2.43, H at 2.50, N at 2.74 Å. The tries that converged had saddles at 3.472, 3.477 and 3.473 eV.

| Path (Å) | x | y | z | Energy (eV) |
| --- | --- | --- | --- | --- |
| 0.00 | 0.025 | 0.981 | 0.540 | 0.001 |
| 0.72 | 0.030 | 0.978 | 0.540 | 0.024 |
| 1.44 | 0.090 | 0.937 | 0.545 | 0.630 |
| 2.15 | 0.216 | 0.868 | 0.553 | 2.360 |
| 2.84 | 0.361 | 0.802 | 0.558 | 3.472 |
| 3.54 | 0.503 | 0.724 | 0.553 | 2.369 |
| 4.24 | 0.623 | 0.669 | 0.545 | 0.652 |
| 4.95 | 0.680 | 0.652 | 0.540 | 0.025 |
| 5.67 | 0.684 | 0.650 | 0.540 | 0.001 |

Hop 28 takes the ion from the site of atom 29 in cell [1 0 1] to that of atom 28. At the highest image its neighbours are N at 1.39, Ti at 1.88, Ti at 2.00, Mg at 2.02, Mg at 2.34, H at 2.56 Å.

| Path (Å) | x | y | z | Energy (eV) |
| --- | --- | --- | --- | --- |
| 0.00 | 1.186 | 0.648 | 1.040 | 0.511 |
| 1.18 | 1.149 | 0.671 | 1.041 | 0.865 |
| 2.34 | 0.938 | 0.785 | 1.046 | 5.759 |
| 3.50 | 0.699 | 0.904 | 1.043 | 7.469 |
| 4.60 | 0.601 | 0.901 | 1.025 | 6.941 |
| 5.72 | 0.516 | 0.920 | 0.996 | 7.026 |
| 6.84 | 0.503 | 0.801 | 0.961 | 3.691 |
| 7.97 | 0.489 | 0.718 | 0.935 | 0.019 |
| 9.11 | 0.487 | 0.719 | 0.935 | 0.001 |

Hop 29 takes the ion from the site of atom 36 in cell [1 0 −1] to that of atom 33. At the highest image its neighbours are N at 1.39, Ti at 1.88, Ti at 1.99, Mg at 2.02, Mg at 2.37, H at 2.56 Å.

| Path (Å) | x | y | z | Energy (eV) |
| --- | --- | --- | --- | --- |
| 0.00 | 1.154 | 0.385 | -0.065 | 0.001 |
| 1.18 | 1.152 | 0.386 | -0.065 | 0.010 |
| 2.36 | 1.155 | 0.471 | -0.041 | 3.423 |
| 3.53 | 1.168 | 0.595 | -0.004 | 7.023 |
| 4.70 | 1.103 | 0.648 | 0.024 | 6.967 |
| 5.86 | 1.013 | 0.749 | 0.042 | 7.429 |
| 7.13 | 0.751 | 0.880 | 0.045 | 5.133 |
| 8.41 | 0.533 | 0.977 | 0.040 | 0.576 |
| 9.72 | 0.524 | 0.980 | 0.040 | 0.509 |

Hop 30 takes the ion from the site of atom 35 in cell [0 0 0] to that of atom 34. At the highest image its neighbours are N at 1.38, Ti at 1.88, Ti at 1.91, Ti at 1.95, H at 2.18, N at 2.34 Å.

| Path (Å) | x | y | z | Energy (eV) |
| --- | --- | --- | --- | --- |
| 0.00 | 0.357 | 0.315 | 0.540 | 0.565 |
| 0.90 | 0.383 | 0.304 | 0.515 | 2.583 |
| 1.80 | 0.417 | 0.282 | 0.480 | 6.994 |
| 2.70 | 0.503 | 0.207 | 0.451 | 8.269 |
| 3.59 | 0.596 | 0.193 | 0.438 | 8.061 |
| 4.46 | 0.651 | 0.251 | 0.427 | 8.401 |
| 5.42 | 0.751 | 0.350 | 0.425 | 6.371 |
| 6.38 | 0.906 | 0.370 | 0.432 | 1.706 |
| 7.33 | 0.987 | 0.384 | 0.435 | 0.001 |

Hop 32 takes the ion from the site of atom 36 in cell [0 1 −1] to that of atom 29. At the highest image its neighbours are N at 1.38, Ti at 1.87, Ti at 2.00, Mg at 2.03, Mg at 2.35, H at 2.55 Å.

| Path (Å) | x | y | z | Energy (eV) |
| --- | --- | --- | --- | --- |
| 0.00 | 0.153 | 1.385 | -0.065 | 0.001 |
| 0.89 | 0.209 | 1.317 | -0.050 | 1.518 |
| 1.78 | 0.325 | 1.190 | -0.025 | 6.230 |
| 2.66 | 0.431 | 1.067 | 0.005 | 7.199 |
| 3.55 | 0.428 | 0.995 | 0.027 | 6.964 |
| 4.44 | 0.446 | 0.881 | 0.043 | 7.491 |
| 5.41 | 0.359 | 0.771 | 0.046 | 6.709 |
| 6.38 | 0.255 | 0.687 | 0.043 | 2.069 |
| 7.36 | 0.187 | 0.650 | 0.040 | 0.509 |

Hop 33 takes the ion from the site of atom 31 in cell [0 −1 0] to that of atom 30. At the highest image its neighbours are N at 1.39, Ti at 1.88, Ti at 2.00, Mg at 2.03, Mg at 2.34, H at 2.55 Å.

| Path (Å) | x | y | z | Energy (eV) |
| --- | --- | --- | --- | --- |
| 0.00 | 0.021 | -0.017 | 0.540 | 0.509 |
| 0.96 | 0.063 | 0.044 | 0.544 | 2.044 |
| 1.93 | 0.151 | 0.145 | 0.546 | 6.712 |
| 2.90 | 0.255 | 0.237 | 0.543 | 7.450 |
| 3.78 | 0.356 | 0.235 | 0.525 | 6.933 |
| 4.65 | 0.408 | 0.255 | 0.502 | 7.130 |
| 5.52 | 0.506 | 0.174 | 0.473 | 5.888 |
| 6.40 | 0.606 | 0.087 | 0.448 | 1.246 |
| 7.27 | 0.653 | 0.052 | 0.435 | 0.001 |

A hop's forward barrier is its saddle less its start, and its backward one the saddle less its end. The last column is the furthest that any other atom ends from where it began, which is large when the hop rearranges its surroundings.

| Hop | Length (Å) | Start (eV) | Saddle (eV) | End (eV) | Forward (eV) | Back (eV) | Steps | Others move (Å) |
| --- | --- | --- | --- | --- | --- | --- | --- | --- |
| 1 | 2.92 | 0.001 | 3.965 | 0.565 | 3.964 | 3.399 | 74 | 0.19 |
| 2 | 2.92 | 0.002 | 3.968 | 0.564 | 3.967 | 3.404 | 77 | 0.21 |
| 3 | 2.92 | 0.509 | 3.925 | 0.001 | 3.416 | 3.924 | 89 | 0.16 |
| 4 | 2.92 | 0.509 | 3.926 | 0.001 | 3.417 | 3.925 | 81 | 0.16 |
| 5 | 2.92 | 0.000 | 3.928 | 0.511 | 3.928 | 3.417 | 78 | 0.16 |
| 6 | 2.92 | 0.509 | 3.903 | 0.001 | 3.394 | 3.902 | 92 | 0.15 |
| 7 | 2.93 | 0.564 | 3.945 | 0.002 | 3.381 | 3.943 | 75 | 0.22 |
| 8 | 2.93 | 0.509 | 3.924 | 0.001 | 3.415 | 3.923 | 72 | 0.16 |
| 9 | 2.93 | 0.509 | 3.902 | 0.001 | 3.392 | 3.901 | 62 | 0.15 |
| 10 | 3.00 | 0.001 | 3.436 | 0.001 | 3.435 | 3.435 | 61 | 0.14 |
| 11 | 3.00 | 0.001 | 3.433 | 0.001 | 3.431 | 3.432 | 78 | 0.14 |
| 12 | 3.00 | 0.001 | 3.430 | 0.001 | 3.429 | 3.429 | 73 | 0.13 |
| 13 | 3.01 | 0.509 | 4.664 | 0.509 | 4.155 | 4.155 | 82 | 0.17 |
| 14 | 3.01 | 0.564 | 4.656 | 0.509 | 4.092 | 4.147 | 119 | 0.20 |
| 15 | 3.01 | 0.509 | 4.657 | 0.509 | 4.148 | 4.148 | 96 | 0.17 |
| 16 | 3.01 | 0.510 | 4.697 | 0.565 | 4.186 | 4.132 | 88 | 0.21 |
| 17 | 3.01 | 0.509 | 4.656 | 0.565 | 4.147 | 4.091 | 118 | 0.20 |
| 18 | 3.01 | 0.510 | 4.703 | 0.564 | 4.194 | 4.140 | 70 | 0.20 |
| 19 | 3.01 | 0.509 | 4.705 | 0.565 | 4.196 | 4.140 | 64 | 0.19 |
| 20 | 3.01 | 0.564 | 4.701 | 0.510 | 4.137 | 4.191 | 87 | 0.18 |
| 21 | 3.02 | 0.510 | 4.662 | 0.509 | 4.152 | 4.153 | 87 | 0.17 |
| 22 | 3.02 | 0.001 | 3.475 | 0.001 | 3.474 | 3.474 | 103 | 0.13 |
| 23 | 3.02 | 0.001 | 3.479 | 0.001 | 3.478 | 3.478 | 106 | 0.14 |
| 24 | 3.02 | 0.001 | 3.472 | 0.001 | 3.471 | 3.471 | 105 | 0.13 |
| 25 | 3.02 | 0.002 | 3.470 | 0.001 | 3.468 | 3.469 | 122 | 0.14 |
| 26 | 3.02 | 0.001 | 3.482 | 0.001 | 3.481 | 3.481 | 105 | 0.14 |
| 27 | 3.02 | 0.001 | 3.472 | 0.001 | 3.471 | 3.471 | 118 | 0.13 |
| 28 | 4.19 | 0.511 | 7.469 | 0.001 | 6.959 | 7.468 | 302 | 0.22 |
| 29 | 4.19 | 0.001 | 7.429 | 0.509 | 7.429 | 6.921 | 333 | 0.22 |
| 30 | 4.19 | 0.565 | 8.401 | 0.001 | 7.836 | 8.400 | 151 | 0.22 |
| 31 | 4.20 | did not converge |  |  |  |  |  |  |
| 32 | 4.20 | 0.001 | 7.491 | 0.509 | 7.490 | 6.982 | 152 | 0.22 |
| 33 | 4.20 | 0.509 | 7.450 | 0.001 | 6.941 | 7.448 | 176 | 0.22 |
| 34 | 4.20 | did not converge |  |  |  |  |  |  |
| 35 | 4.20 | did not converge |  |  |  |  |  |  |
| 36 | 4.20 | did not converge |  |  |  |  |  |  |

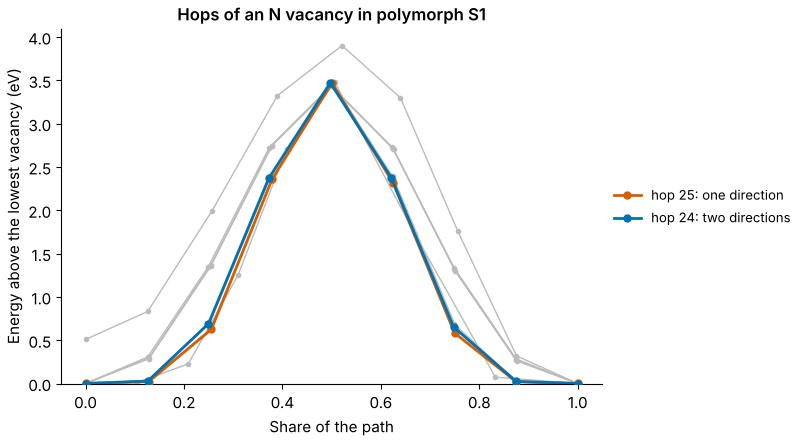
The energy along the ten lowest hops of an N vacancy in polymorph S1, with a point for each image of the band. The coloured ones are those that first open a way across the crystal.

The ends also give a vacancy's energy on each kind of site. Where the lowest and highest differ, the vacancy can relax in more than one way.

| Atoms | Lowest end (eV) | Highest end (eV) |
| --- | --- | --- |
| 27 and 29 | 0.000 | 0.001 |
| 25 and 35 | 0.001 | 0.002 |
| 31 and 33 | 0.001 | 0.002 |
| 28 and 30 | 0.509 | 0.511 |
| 26 and 36 | 0.509 | 0.511 |
| 32 and 34 | 0.564 | 0.565 |

An easy hop may only rattle a vacancy between two sites. So the hops and their copies under the symmetry were added in order of their saddles, until they joined a site to its own image in another cell. That saddle, measured from the lowest vacancy, is the barrier to crossing the crystal.

| Crosses | Barrier (eV) | Set by hop |
| --- | --- | --- |
| along [1 −1 0] | 3.470 | 25 |
| within the (0 0 1) planes | 3.472 | 24 |

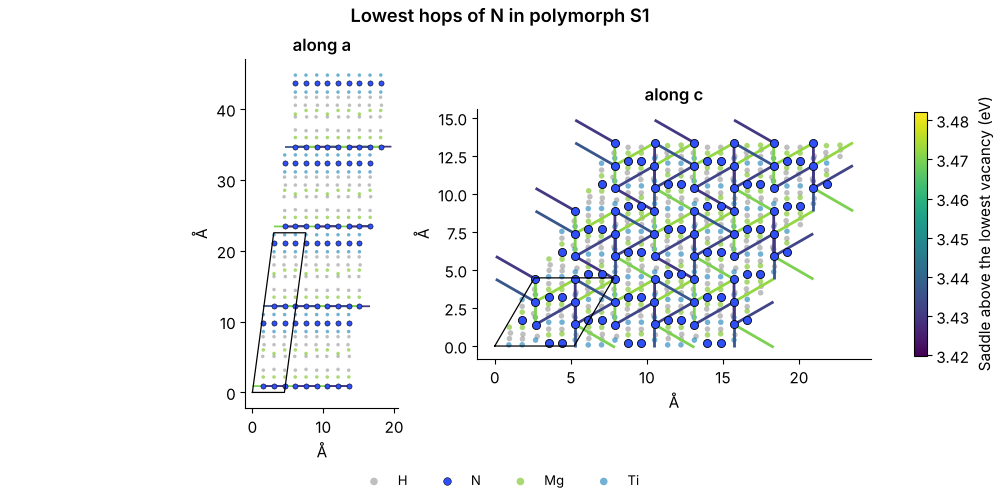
The N sites of polymorph S1 (outlined) and the hops between them whose saddles lie at most 3.47 eV above the lowest vacancy, drawn as straight lines and coloured by that height. They cross the crystal within the (0 0 1) planes. The black outline is the smallest cell (a, b, c = 5.22, 5.22, 22.74 Å; α, β, γ = 83°, 90°, 60°), whose axes needn't be the conventional cell's. Hops that overlap in projection may lie at different depths.

A vacancy's strain and charge reach its images, so the limiting hops were found again in 4×4×1 cells (960 sites, 17.9 Å wide). The largest of the changes in a hop's forward barrier, its backward barrier and its saddle's height above the band's lowest point is taken as the error, or 0.01 eV if it's less.

| Hop | The band's energies in the larger box (eV) | Forward and back there (eV) | In the first box (eV) |
| --- | --- | --- | --- |
| 24 | 0.000, 0.036, 0.731, 2.420, 3.517, 2.495, 0.795, 0.047, 0.001 | 3.517, 3.517 | 3.471, 3.471 |
| 25 | 0.000, 0.163, 1.911, 3.517, 2.773, 1.361, 0.319, 0.020, -0.001 | 3.517, 3.518 | 3.468, 3.469 |

An N vacancy crosses the crystal along [1 −1 0] over 3.47 ± 0.05 eV and within the (0 0 1) planes over 3.47 ± 0.05 eV. The error is the change in the limiting hop's own barrier in a larger box,
  though a way in more directions may need an earlier row's hop too, and share its error. It leaves out any change in that hop's height above the lowest vacancy, and the potential's own error. No chain of the hops tried crosses it in the third direction. Of the 36 bands, 4 did not converge and are left out, so an easier way may exist.

With no vacancies put in, no diffusion of N through the framework was resolved in 20 ps at up to 1325 K.

### Diffusion of H with vacancies

A perfect crystal this small has no vacancies, so 3 of its 144 H ions were taken out, the first at random and the rest far from it, and the cell was given a charge of +3. That stands for a doped sample whose dopants don't trap the vacancies. Each run had the lattice of the perfect crystal at its temperature, settled for 5 ps and was followed for 60 ps. D is a sixth of the slope of the mean squared displacement, between a tenth and four tenths of the run, with an error from resampling the ions. A hop is a move of over 1.8 Å in 2 ps. A run counts if under a tenth of the other atoms ended over 2 Å from where they began, and either D is over three times its error with ten ions beyond 2 Å, or over twice its error with five beyond 6 Å.

| Time (ps) | 540 K (Å²) | 740 K (Å²) | 930 K (Å²) | 1130 K (Å²) | 1320 K (Å²) |
| --- | --- | --- | --- | --- | --- |
| 0.1 | 0.115 | 0.166 | 0.227 | 0.308 | 0.443 |
| 0.2 | 0.117 | 0.170 | 0.235 | 0.326 | 0.506 |
| 0.3 | 0.118 | 0.173 | 0.244 | 0.342 | 0.558 |
| 0.5 | 0.124 | 0.188 | 0.270 | 0.394 | 0.683 |
| 0.8 | 0.109 | 0.179 | 0.279 | 0.427 | 0.804 |
| 1.3 | 0.125 | 0.204 | 0.320 | 0.493 | 0.984 |
| 2.2 | 0.124 | 0.218 | 0.370 | 0.604 | 1.349 |
| 3.6 | 0.122 | 0.236 | 0.437 | 0.787 | 1.900 |
| 6.0 | 0.121 | 0.288 | 0.550 | 1.078 | 2.878 |
| 9.0 | 0.125 | 0.341 | 0.669 | 1.458 | 3.988 |
| 12.0 | 0.135 | 0.397 | 0.773 | 1.843 | 5.125 |
| 15.0 | 0.133 | 0.422 | 0.896 | 2.194 | 6.209 |
| 18.0 | 0.142 | 0.459 | 0.978 | 2.573 | 7.254 |
| 21.0 | 0.141 | 0.486 | 1.097 | 2.887 | 8.300 |
| 24.0 | 0.155 | 0.544 | 1.148 | 3.260 | 9.461 |

The Nernst–Einstein conductivity is σ = n q² D / kT, which takes the ions to move independently. The second conductivity uses the displacement of all the ions together over 5 ps, which includes their correlations but is noisier, and counts hops that are later undone. Where under two ions went beyond 6 Å, the motion may be only local, and both are upper limits.

| T (K) | Hops | Ions beyond 2 Å | Beyond 6 Å | Other atoms moved (%) | D (cm²/s) | Principal values of D (cm²/s) | σ, independent (S/cm) | σ, together (S/cm) |
| --- | --- | --- | --- | --- | --- | --- | --- | --- |
| 540 | 1 | 1 | 0 | 0 | not resolved |  |  |  |
| 740 | 24 | 19 | 0 | 0 | at most 2.23e-7 ± 5.77e-8 | 3.55e-7, 1.74e-7, 1.39e-7 | 2.37e-2 | 5.90e-2 ± 1.24e-2 |
| 930 | 61 | 36 | 1 | 0 | at most 5.67e-7 ± 1.10e-7 | 7.82e-7, 6.27e-7, 2.91e-7 | 4.72e-2 | 1.56e-1 ± 6.67e-2 |
| 1130 | 138 | 70 | 0 | 0 | at most 2.01e-6 ± 2.10e-7 | 2.48e-6, 2.18e-6, 1.37e-6 | 1.35e-1 | 1.78e-1 ± 3.20e-2 |
| 1320 | 358 | 106 | 23 | 8 | 6.05e-6 ± 5.53e-7 | 8.09e-6, 7.04e-6, 3.02e-6 | 3.42e-1 | 6.12e-1 ± 1.52e-1 |

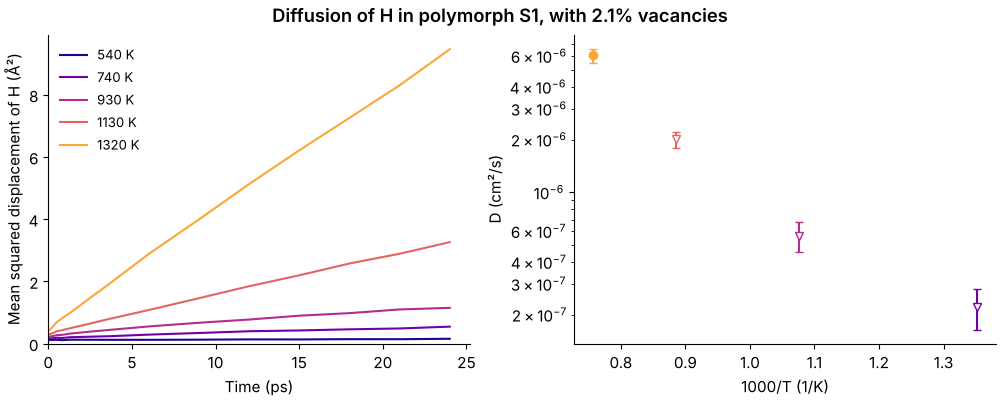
The mean squared displacement of H in polymorph S1 with 2.1% of its sites empty, and its diffusion coefficient against inverse temperature in the runs with a resolved D and an intact framework. Open triangles are upper limits, from runs in which under two ions went 6 Å, and no line is fitted to them.

At 1320 K the slope is 0.3631 Å²/ps, so D = 0.3631/6 Å²/ps = 6.05 × 10⁻⁶ cm²/s. There n = 141/3516 Å³ = 4.01 × 10²² cm⁻³, q = e and kT = 0.1137 eV. So σ = 4.01 × 10²² × 1.602 × 10⁻¹⁹ × 6.05 × 10⁻⁶ / 0.1137 = 3.42 × 10⁻¹ S/cm.

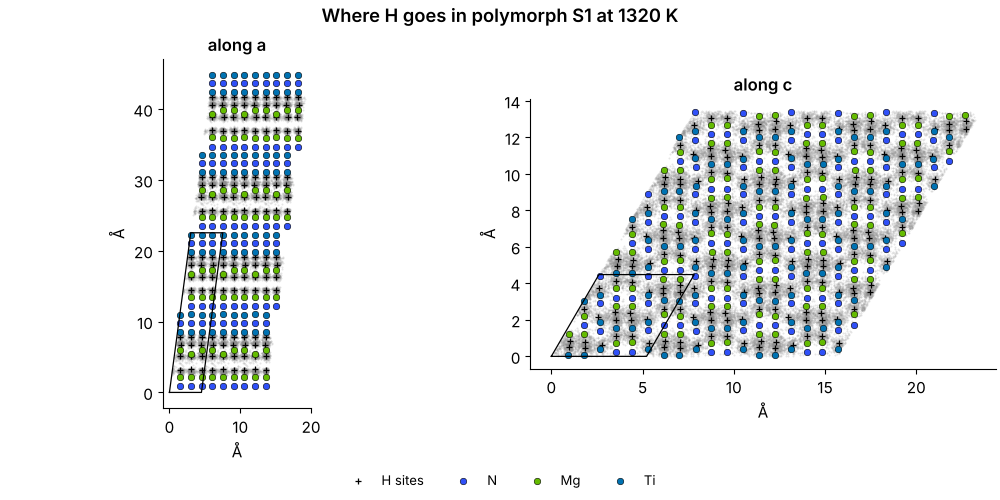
The positions that H took in polymorph S1 at 1320 K (small dots), from 40 frames folded into one cell and repeated. Crosses are its sites at rest, and circles the other atoms.

With 3 vacancies on 144 H sites (2.1%), H has a D of 6.1 × 10⁻⁶ cm²/s at 1320 K, which by Nernst and Einstein is a conductivity of 3.4 × 10⁻¹ S/cm. Under three of the runs that count showed ions travelling beyond 6 Å, which is too few for an activation energy. The number of vacancies was chosen and not calculated. The perfect crystal's D at 1325 K is 3.28 × 10⁻⁶/6.05 × 10⁻⁶ = 54% of that with vacancies at 1320 K. The perfect crystal's is only an upper limit, as under two of its atoms went 6 Å.

At 1320 K the least principal value of D is 37% of the greatest, so the ions cross the crystal in all three directions, by ways for which there is no converged band.

Further known sources of error: an incomplete relaxation.

## Native point defects in polymorph S1 of MgTiH₂N

### The set-up

The host is state S1. Its space group is Cc, with 60 atoms in its smallest cell.

Each defect is put in a supercell of 60 atoms, whose edges are 5.23, 5.23 and 22.66 Å and whose angles are 96.6°, 96.6° and 60.0°. A defect lies 5.23 Å from its nearest image. The supercell's vectors are the rows (1, 0, 0), (0, 1, 0) and (0, 0, 1) in the small cell's. The cell is held at the perfect crystal's size and shape, as suits a dilute defect, and all the atoms move, with no symmetry imposed.

The energies are from VASP in r²SCAN+rVV10, with plane waves to 420 eV and lighter PAW datasets than the crystal's own relaxation had, as is usual for supercells. The supercell's k-mesh is 5×5×1, with a Gaussian smearing of 0.1 eV. The atoms are relaxed on it. A mesh with one more point along each axis then gives the energies that are used, and the difference measures their error. VASP's output for the small cell, with these settings, ended as follows.

```
       N       E                     dE             d eps       ncg     rms          rms(c)
...
DAV:   2    -0.445934685978E+03    0.19328E+00   -0.33284E+00 15510   0.975E+00    0.496E+00
DAV:   3    -0.445739408856E+03    0.19528E+00   -0.14864E+00 15636   0.568E+00    0.239E+00
DAV:   4    -0.445652623132E+03    0.86786E-01   -0.20614E-01 15951   0.277E+00    0.763E-01
DAV:   5    -0.445650944689E+03    0.16784E-02   -0.56434E-02 14259   0.821E-01    0.332E-01
DAV:   6    -0.445651565772E+03   -0.62108E-03   -0.15859E-02 13692   0.622E-01    0.260E-01
DAV:   7    -0.445651258434E+03    0.30734E-03   -0.22683E-03 14700   0.254E-01    0.161E-01
DAV:   8    -0.445651186206E+03    0.72228E-04   -0.71905E-04 13953   0.967E-02    0.974E-02
DAV:   9    -0.445651175050E+03    0.11156E-04   -0.18806E-04 12828   0.578E-02
   1 F= -.44565118E+03 E0= -.44563774E+03  d E =-.268680E-01

  free  energy   TOTEN  =      -445.65117505 eV
  energy  without entropy=     -445.62430710  energy(sigma->0) =     -445.63774107
```

The perfect supercell's runs took 11 min of wall time on 60 CPU cores. VASP's last iterations for it, and its energy in eV, were these.

```
       N       E                     dE             d eps       ncg     rms          rms(c)
...
DAV:   6    -0.445649173574E+03    0.31260E-01   -0.95679E-01  5355   0.184E+00    0.891E-01
DAV:   7    -0.445637340667E+03    0.11833E-01   -0.14546E-01  5415   0.960E-01    0.383E-01
DAV:   8    -0.445638233818E+03   -0.89315E-03   -0.36636E-02  5370   0.574E-01    0.283E-01
DAV:   9    -0.445637406320E+03    0.82750E-03   -0.80683E-03  5490   0.338E-01    0.976E-02
DAV:  10    -0.445637427328E+03   -0.21008E-04   -0.18244E-03  4920   0.146E-01    0.601E-02
DAV:  11    -0.445637409353E+03    0.17975E-04   -0.31140E-04  3510   0.956E-02
   1 F= -.44563741E+03 E0= -.44562171E+03  d E =-.314024E-01

  free  energy   TOTEN  =      -445.63740935 eV
  energy  without entropy=     -445.60600691  energy(sigma->0) =     -445.62170813
```

With the second sampling of k, which measures the error of the first, it gave this.

```
   1 F= -.44564773E+03 E0= -.44563347E+03  d E =-.285187E-01
```

With these settings the largest force in the small cell was 0.092 eV/Å, so its atoms were relaxed again, which left 0.014 eV/Å on a 7×7×2 mesh. All the work on the small cell took 15 min of wall time on 60 CPU cores. The perfect supercell's energy is −445.6217 eV, or −7.4270 eV per atom, against −445.6377/60 = −7.4273 from the small cell on that mesh. On the denser mesh the supercell's is −445.6335 eV, which is the one that the defects are compared with. The runs have no spin.

A defect's formation energy is

E_f = E_defect − E_perfect − Σ n_i μ_i,

where n_i atoms of element i are added from a reservoir at the chemical potential μ_i. With no gap to speak of in these runs, the electrons screen any charge, so only neutral cells are needed.

### The chemical potentials

The potentials must add up to the crystal's energy, and mustn't be so high that another phase would grow instead. From the competing phases that the structure search had relaxed in its learned potential, those that bound this region were picked, with the pure elements, and calculated with the supercells' settings. Each takes the form that that potential puts lowest at 0 K, or a nearly equal one, so molecular elements are solids or lone molecules with no thermal energy. A phase marked as estimated was too large, didn't finish or ended in a false electronic state, and keeps the height that the learned potential gives it against the calculated ones. A phase whose cell had already been relaxed in DFT, for the crystal's stability, keeps that cell, and only its atoms move.

VASP's last line for each phase is this, with the cell that it's for.

```
Mg2H4           1 F= -.23366124E+02 E0= -.23366124E+02  d E =-.256012E-26
Ti1H2           1 F= -.21191160E+02 E0= -.21186390E+02  d E =-.953941E-02
N1Ti1           1 F= -.25661883E+02 E0= -.25659439E+02  d E =-.488714E-02
Ti2             1 F= -.25395693E+02 E0= -.25391303E+02  d E =-.878019E-02
H2              1 F= -.68199768E+01 E0= -.68199768E+01  d E =-.303716E-40
Ti6N5           1 F= -.14196246E+03 E0= -.14194983E+03  d E =-.252528E-01
Mg4N2H2         1 F= -.47106223E+02 E0= -.47106223E+02  d E =-.132986E-23
Mg3N1H3         1 F= -.35357514E+02 E0= -.35357514E+02  d E =-.378372E-22
Ti2H1N1         1 F= -.43132041E+02 E0= -.43129825E+02  d E =-.443185E-02
Mg1N6Ti5        1 F= -.14408014E+03 E0= -.14407084E+03  d E =-.186103E-01
Mg2             1 F= -.80578699E+01 E0= -.80561266E+01  d E =-.348668E-02
N8              1 F= -.71351664E+02 E0= -.71351664E+02  d E =-.100666E-36
```

A phase's energy is its E0 over its atoms, and its formation energy is that less the pure elements' in the same proportions. For the crystal that is −7.4273 − (0.2000 × (−4.0281) + 0.2000 × (−12.6957) + 0.4000 × (−3.4100) + 0.2000 × (−8.9190)) = −0.935 eV per atom.

| Phase | Space group | Energy (eV/atom) | Formation energy (eV/atom) | In the learned potential | Source |
|---|---|---|---|---|---|
| MgH₄N₂ | I4_1/acd | −5.6400 | −0.568 | −0.541 | estimated |
| MgH₂ | P4_2/mnm | −3.8944 | −0.278 | −0.253 | DFT |
| TiH₂ | Fm-3m | −7.0621 | −0.557 | −0.476 | DFT |
| TiN | Fm-3m | −12.8297 | −2.022 | −1.774 | DFT |
| Ti | P6_3/mmc | −12.6957 | 0.000 | 0.000 | DFT |
| H | I4/mmm | −3.4100 | 0.000 | 0.001 | DFT |
| Ti₆N₅ | C2/m | −12.9045 | −1.926 | −1.690 | DFT |
| Mg₂HN | I4_1/amd | −5.8883 | −0.792 | −0.699 | DFT |
| Mg₃H₃N | Pm-3m | −5.0511 | −0.589 | −0.520 | DFT |
| Ti₂HN | P3m1 | −10.7825 | −1.352 | −1.176 | DFT |
| MgTi₅N₆ | C2/m | −12.0059 | −1.921 | −1.669 | DFT |
| Mg | P6_3/mmc | −4.0281 | 0.000 | 0.000 | DFT |
| N | Pa-3 | −8.9190 | 0.000 | 0.000 | DFT |
| MgTiH₂N | Cc | −7.4273 | −0.935 |  | DFT |

With these settings the crystal lies 41 meV per atom above a mixture of MgH₂ and TiN, so no chemical potentials make it stable. A choice has to be made, and the one made here is to raise every other phase by those 41 meV per atom. The crystal then just touches that mixture, and the potentials can move only as far as the mixture's own can. This describes a metastable crystal that is kept from splitting, and a potential can exceed its pure element's by that much.

Writing Δμ for a potential less the pure element's, the crystal requires 0.2000 Δμ(Mg) + 0.2000 Δμ(Ti) + 0.4000 Δμ(H) + 0.2000 Δμ(N) = −0.935 eV. The region's corners are these, in eV.

| Δμ(Mg) | Δμ(Ti) | Δμ(N) | Phases that it touches |
|---|---|---|---|
| −0.79 | −2.01 | −1.95 | MgH₂, TiN, H, MgTi₅N₆ |
| 0.04 | −1.13 | −2.83 | MgH₂, TiN, Mg₃H₃N, Mg |
| 0.04 | −0.92 | −3.05 | MgH₂, TiN, Ti₆N₅, Mg |
| −0.05 | −1.27 | −2.69 | MgH₂, TiN, Mg₃H₃N, MgTi₅N₆ |
| −0.18 | −1.02 | −2.95 | MgH₂, TiH₂, TiN, Ti₂HN |
| −0.79 | −1.63 | −2.33 | MgH₂, TiH₂, TiN, H |

Two conditions are followed in full, each the mean of the corners at one extreme. N-rich, where the crystal touches MgH₂, TiN, H and MgTi₅N₆, has Δμ = −0.79 eV for Mg, −2.01 eV for Ti, 0.04 eV for H and −1.95 eV for N. N-poor, where the crystal touches MgH₂, TiN, Ti₆N₅ and Mg, has Δμ = 0.04 eV for Mg, −0.92 eV for Ti, −0.38 eV for H and −3.05 eV for N.

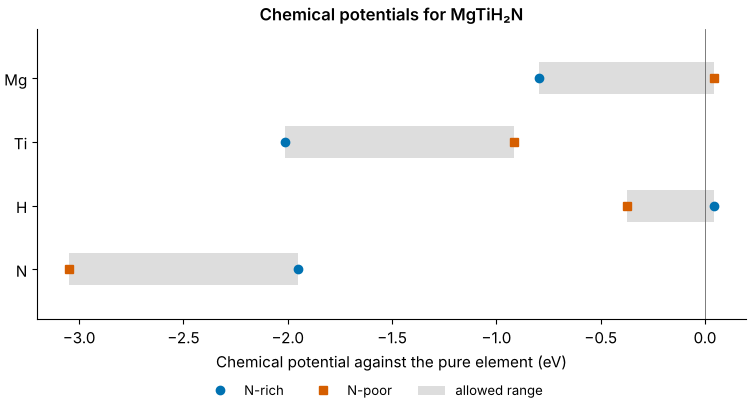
The range over which each element's chemical potential can vary, and its values under the two conditions that are used. The ranges aren't independent, since the potentials must add up to the crystal's own energy.

### Choosing each defect's site

The small cell has 30 distinct sites, and the widest corners of the atoms' Voronoi cells give 8 distinct voids. Its vectors are (4.530, −2.615, 0.000), (4.530, 2.615, 0.000) and (−3.018, 0.000, 22.460) Å.

| Site | Fractional coordinates | In the small cell | Nearest atom (Å) |
|---|---|---|---|
| Mg1 | 0.903 0.736 0.734 | 2 |  |
| Mg2 | 0.630 0.789 0.903 | 2 |  |
| Mg3 | 0.403 0.570 0.234 | 2 |  |
| Mg4 | 0.293 0.463 0.903 | 2 |  |
| Mg5 | 0.078 0.244 0.258 | 2 |  |
| Mg6 | 0.955 0.126 0.903 | 2 |  |
| Ti1 | 0.664 0.495 0.012 | 2 |  |
| Ti2 | 0.866 0.363 0.618 | 2 |  |
| Ti3 | 0.328 0.162 0.012 | 2 |  |
| Ti4 | 0.530 0.031 0.618 | 2 |  |
| Ti5 | 0.996 0.830 0.012 | 2 |  |
| Ti6 | 0.198 0.699 0.618 | 2 |  |
| H1 | 0.547 0.704 0.651 | 2 |  |
| H2 | 0.945 0.778 0.860 | 2 |  |
| H3 | 0.915 0.369 0.701 | 2 |  |
| H4 | 0.603 0.730 0.775 | 2 |  |
| H5 | 0.445 0.612 0.360 | 2 |  |
| H6 | 0.209 0.380 0.651 | 2 |  |
| H7 | 0.536 0.059 0.701 | 2 |  |
| H8 | 0.250 0.437 0.775 | 2 |  |
| H9 | 0.110 0.277 0.355 | 2 |  |
| H10 | 0.871 0.042 0.651 | 2 |  |
| H11 | 0.225 0.749 0.701 | 2 |  |
| H12 | 0.897 0.083 0.775 | 2 |  |
| N1 | 0.643 0.145 0.960 | 2 |  |
| N2 | 0.846 0.680 0.564 | 2 |  |
| N3 | 0.813 0.312 0.460 | 2 |  |
| N4 | 0.347 0.513 0.064 | 2 |  |
| N5 | 0.476 0.980 0.460 | 2 |  |
| N6 | 0.013 0.180 0.065 | 2 |  |
| void 1 | 0.926 0.439 0.822 | 2 | 1.93 |
| void 2 | 0.099 0.606 0.322 | 2 | 1.93 |
| void 3 | 0.266 0.759 0.822 | 2 | 1.93 |
| void 4 | 0.989 0.153 0.984 | 2 | 1.81 |
| void 5 | 0.655 0.812 0.984 | 2 | 1.81 |
| void 6 | 0.325 0.488 0.984 | 2 | 1.81 |
| void 7 | 0.285 0.789 0.879 | 2 | 1.81 |
| void 8 | 0.956 0.447 0.879 | 2 | 1.81 |

Every vacancy, interstitial and antisite was first relaxed, shaken and neutral, in the potential PET-MAD, with the far atoms held, and the lowest site of each kind went on to DFT. Cations and anions were put on one another's sites only where their electronegativities are close. The table gives the energy that it returned for each, in eV, with a star where the relaxation hadn't ended. The perfect supercell's was −354.127.

| Defect | Sites | Chosen |
|---|---|---|
| Mg vacancy | Mg1 −350.401; Mg2 −349.960; Mg3 −350.390; Mg4 −349.962; Mg5 −350.403; Mg6 −349.964 | Mg5 |
| Mg interstitial | void 1 −353.771; void 2 −353.775; void 3 −353.768; void 4 −353.795; void 5 −353.859; void 6 −353.856; void 7 −353.750; void 8 −353.750 | void 5 |
| Mg-on-Ti antisite | Ti1 −346.819; Ti2 −346.625; Ti3 −346.748; Ti4 −346.624; Ti5 −346.820; Ti6 −346.626 | Ti5 |
| Ti vacancy | Ti1 −341.746; Ti2 −342.861; Ti3 −341.543; Ti4 −342.856; Ti5 −341.747; Ti6 −342.866 | Ti6 |
| Ti interstitial | void 1 −358.997; void 2 −358.994; void 3 −358.997; void 4 −360.189; void 5 −360.255; void 6 −360.258; void 7 −358.990; void 8 −358.992 | void 6 |
| Ti-on-Mg antisite | Mg1 −359.790; Mg2 −360.807; Mg3 −359.800; Mg4 −360.808; Mg5 −359.469*; Mg6 −360.806 | Mg4 |
| H vacancy | H1 −349.930; H2 −349.581; H3 −349.896; H4 −349.315; H5 −349.581; H6 −349.925; H7 −349.898; H8 −349.321; H9 −349.605; H10 −349.928; H11 −349.896; H12 −349.317 | H1 |
| H interstitial | void 1 −356.540; void 2 −356.536; void 3 −356.536; void 4 −355.436; void 5 −355.425; void 6 −355.424; void 7 −356.401; void 8 −356.402 | void 1 |
| H-on-N antisite | N1 −346.080; N2 −345.587; N3 −346.084; N4 −345.596; N5 −346.081; N6 −345.589 | N3 |
| N vacancy | N1 −341.790; N2 −341.470; N3 −341.787; N4 −341.481; N5 −341.789; N6 −341.415 | N1 |
| N interstitial | void 1 −363.858; void 2 −363.851; void 3 −359.832*; void 4 −358.601; void 5 −358.605; void 6 −358.605; void 7 −360.017; void 8 −360.015 | void 1 |
| N-on-H antisite | H1 −359.732; H2 −358.522; H3 −359.710; H4 −358.665; H5 −358.513; H6 −359.736; H7 −359.707; H8 −358.663; H9 −358.593; H10 −359.736; H11 −359.707; H12 −358.663 | H6 |

Together these 92 relaxations took 3 min of wall time on 60 CPU cores.

### The defects, one by one

Each energy's error bar adds these in quadrature, in this order: its change with the second sampling of k, and the energy that the optimiser still expected to gain, or that of the last three steps where a large force was left. The sum goes up to the next 0.01 eV, unless it's within 0.003 eV of the one below, and is never under 0.01 eV. In VASP's lines F is the free energy and E0 the energy without smearing, which is the one used, and the count of steps starts again whenever the program did.

#### The Mg vacancy, on site Mg5

##### Charge 0

VASP printed this energy after each step of the relaxation, in eV, and then these last iterations.

```
   1 F= -.43927957E+03 E0= -.43926421E+03  d E =-.307243E-01
   1 F= -.43934272E+03 E0= -.43932674E+03  d E =-.439343E+03
   2 F= -.43937022E+03 E0= -.43935489E+03  d E =-.439370E+03
   3 F= -.43937427E+03 E0= -.43935850E+03  d E =-.439374E+03
   4 F= -.43937671E+03 E0= -.43936118E+03  d E =-.439377E+03
   5 F= -.43937796E+03 E0= -.43936231E+03  d E =-.439378E+03
   6 F= -.43937862E+03 E0= -.43936300E+03  d E =-.439379E+03
   1 F= -.43937880E+03 E0= -.43936327E+03  d E =-.310579E-01

       N       E                     dE             d eps       ncg     rms          rms(c)
...
DAV:   5    -0.439385193147E+03    0.87918E-02   -0.12970E-01  5200   0.127E+00    0.537E-01
DAV:   6    -0.439380718157E+03    0.44750E-02   -0.26667E-02  5230   0.679E-01    0.311E-01
DAV:   7    -0.439379101178E+03    0.16170E-02   -0.71234E-03  5280   0.326E-01    0.196E-01
DAV:   8    -0.439379009934E+03    0.91244E-04   -0.38155E-03  4670   0.204E-01    0.115E-01
DAV:   9    -0.439378826449E+03    0.18348E-03   -0.15491E-03  4840   0.141E-01    0.548E-02
DAV:  10    -0.439378803511E+03    0.22938E-04   -0.54677E-04  4065   0.103E-01
   1 F= -.43937880E+03 E0= -.43936327E+03  d E =-.310579E-01

  free  energy   TOTEN  =      -439.37880351 eV
  energy  without entropy=     -439.34774562  energy(sigma->0) =     -439.36327457
```

It started from PET-MAD's structure, slightly shaken. In 8 steps F fell by 0.10 eV, E0 ended at −439.3633 eV, and the largest force ended at 0.022 eV/Å. The relaxation and the second sampling of k took 16 min of wall time on 60 CPU cores.

Its atoms are H 1 to 24, N 25 to 36, Mg 37 to 47 and Ti 48 to 59. These are the relaxed atoms nearest to the defect, and any others that moved far.

| Atom | From the defect (Å) | Offset x, y, z (Å) | Moved (Å) |
|---|---|---|---|
| H8 | 2.03 | 0.00 1.92 0.66 | 0.27 |
| H16 | 2.03 | 1.66 −0.96 0.66 | 0.27 |
| H24 | 2.03 | −1.66 −0.96 0.66 | 0.27 |
| H7 | 2.21 | 0.00 −1.77 −1.32 | 0.17 |
| H15 | 2.21 | 1.54 0.89 −1.32 | 0.17 |
| H23 | 2.21 | −1.54 0.89 −1.32 | 0.17 |
| H14 | 2.34 | 0.00 0.00 2.34 | 0.15 |
| H5 | 2.90 | 0.00 1.72 −2.33 | 0.06 |
| H21 | 2.90 | −1.49 −0.86 −2.33 | 0.06 |
| H13 | 2.90 | 1.49 −0.86 −2.33 | 0.06 |
| Mg39 | 3.02 | 3.02 0.00 −0.14 | 0.38 |
| Mg46 | 3.02 | 1.51 −2.62 −0.14 | 0.38 |
| Mg47 | 3.54 | −1.51 −0.87 3.09 | 0.18 |
| Mg43 | 3.55 | 1.50 −0.87 3.10 | 0.18 |

E_defect − E_perfect = −439.3633 − (−445.6217) = 6.258 eV.

With the second sampling of k the same atoms gave this.

```
   1 F= -.43937794E+03 E0= -.43936123E+03  d E =-.334222E-01
```

There the difference is −439.3612 − (−445.6335) = 6.272 eV, which is the one used, as that mesh is denser. The error bar is √(0.014² + 0.000²), which is rounded to 0.02 eV.

Against the pure elements, E_f = 6.272 + (−4.028) = 2.24 ± 0.02 eV. It becomes 2.24 + (−0.79) = 1.45 eV when N-rich and 2.24 + (0.04) = 2.29 eV when N-poor.

#### The Mg interstitial, from void 5

##### Charge 0

VASP printed this energy after each step of the relaxation, in eV, and then these last iterations.

```
   1 F= -.44678980E+03 E0= -.44676772E+03  d E =-.441623E-01
   1 F= -.44713952E+03 E0= -.44711445E+03  d E =-.447140E+03
   2 F= -.44728735E+03 E0= -.44726270E+03  d E =-.447287E+03
   3 F= -.44739985E+03 E0= -.44737473E+03  d E =-.447400E+03
   4 F= -.44745177E+03 E0= -.44742670E+03  d E =-.447452E+03
   5 F= -.44747238E+03 E0= -.44744744E+03  d E =-.447472E+03
   6 F= -.44748046E+03 E0= -.44745531E+03  d E =-.447480E+03
   7 F= -.44748295E+03 E0= -.44745779E+03  d E =-.447483E+03
   8 F= -.44748486E+03 E0= -.44745983E+03  d E =-.447485E+03
   9 F= -.44748572E+03 E0= -.44746060E+03  d E =-.447486E+03
  10 F= -.44748583E+03 E0= -.44746069E+03  d E =-.447486E+03
   1 F= -.44748548E+03 E0= -.44746030E+03  d E =-.503664E-01
   1 F= -.44748595E+03 E0= -.44746076E+03  d E =-.503848E-01

       N       E                     dE             d eps       ncg     rms          rms(c)
...
DAV:   7    -0.447486692142E+03   -0.25770E-02   -0.33837E-02  5170   0.610E-01    0.318E-01
DAV:   8    -0.447486299266E+03    0.39288E-03   -0.90960E-03  5290   0.369E-01    0.232E-01
DAV:   9    -0.447486241323E+03    0.57944E-04   -0.48748E-03  5510   0.251E-01    0.159E-01
DAV:  10    -0.447486168688E+03    0.72635E-04   -0.26281E-03  5190   0.188E-01    0.109E-01
DAV:  11    -0.447486038381E+03    0.13031E-03   -0.60273E-04  4750   0.776E-02    0.713E-02
DAV:  12    -0.447485951648E+03    0.86734E-04   -0.40384E-04  3930   0.630E-02
   1 F= -.44748595E+03 E0= -.44746076E+03  d E =-.503848E-01

  free  energy   TOTEN  =      -447.48595165 eV
  energy  without entropy=     -447.43556689  energy(sigma->0) =     -447.46075927
```

It started from PET-MAD's structure, slightly shaken. In 13 steps F fell by 0.70 eV, E0 ended at −447.4608 eV, and the largest force ended at 0.026 eV/Å. The relaxation and the second sampling of k took 27 min of wall time on 60 CPU cores.

Its atoms are H 1 to 24, N 25 to 36, Mg 37 to 49 and Ti 50 to 61. These are the relaxed atoms nearest to the defect, and any others that moved far.

| Atom | From the defect (Å) | Offset x, y, z (Å) | Moved (Å) |
|---|---|---|---|
| Mg49 (the defect's) | 0.00 | 0.00 0.00 0.00 |  |
| N25 | 2.06 | 1.51 0.87 1.09 | 0.39 |
| N29 | 2.06 | −1.51 0.87 1.09 | 0.39 |
| N33 | 2.08 | 0.00 −1.75 1.13 | 0.43 |
| H10 | 2.08 | −1.36 −0.96 −1.25 | 0.33 |
| H2 | 2.08 | 1.36 −0.96 −1.25 | 0.33 |
| H18 | 2.28 | 0.00 1.91 −1.25 | 0.45 |
| Ti50 | 2.92 | −1.51 −0.88 2.35 | 0.46 |
| Ti58 | 2.92 | 1.50 −0.88 2.35 | 0.46 |
| Ti54 | 2.92 | 0.00 1.74 2.35 | 0.48 |
| Mg38 | 2.94 | 0.00 −1.75 −2.36 | 2.46 |
| Mg46 | 3.02 | −1.51 2.61 0.00 | 0.58 |
| Mg42 | 3.02 | 1.51 2.61 0.00 | 0.57 |
| N36 | 3.48 | 0.00 0.00 3.48 | 0.43 |
| N28 | 4.61 | 1.51 2.61 3.48 | 0.43 |
| N32 | 4.61 | −1.51 2.61 3.48 | 0.42 |
| Ti61 | 4.99 | 1.51 0.87 4.68 | 0.40 |
| Ti53 | 4.99 | −1.51 0.87 4.68 | 0.40 |
| Ti57 | 4.99 | 0.00 −1.75 4.68 | 0.40 |
| Mg45 | 5.04 | 0.00 1.72 −4.73 | 0.91 |
| Mg41 | 5.06 | −1.52 −0.88 −4.74 | 0.38 |
| Mg37 | 5.06 | 1.52 −0.88 −4.74 | 0.38 |
| H3 | 5.65 | 0.00 −1.76 −5.36 | 0.31 |
| H13 | 5.69 | 0.00 1.74 5.42 | 0.41 |

E_defect − E_perfect = −447.4608 − (−445.6217) = −1.839 eV.

With the second sampling of k the same atoms gave this.

```
   1 F= -.44746613E+03 E0= -.44743966E+03  d E =-.529540E-01
```

There the difference is −447.4397 − (−445.6335) = −1.806 eV, which is the one used, as that mesh is denser. The error bar is √(0.033² + 0.000²), which is rounded to 0.03 eV.

Against the pure elements, E_f = −1.806 − (−4.028) = 2.22 ± 0.03 eV. It becomes 2.22 − (−0.79) = 3.02 eV when N-rich and 2.22 − (0.04) = 2.18 eV when N-poor.

#### The Mg-on-Ti antisite, on site Ti5

##### Charge 0

VASP printed this energy after each step of the relaxation, in eV, and then these last iterations.

```
   1 F= -.43481887E+03 E0= -.43480238E+03  d E =-.329894E-01
   1 F= -.43493851E+03 E0= -.43492308E+03  d E =-.434939E+03
   2 F= -.43498257E+03 E0= -.43496697E+03  d E =-.434983E+03
   3 F= -.43498748E+03 E0= -.43497187E+03  d E =-.434987E+03
   4 F= -.43499010E+03 E0= -.43497476E+03  d E =-.434990E+03
   5 F= -.43499082E+03 E0= -.43497530E+03  d E =-.434991E+03
   6 F= -.43498746E+03 E0= -.43497225E+03  d E =-.434987E+03
   7 F= -.43499133E+03 E0= -.43497592E+03  d E =-.434991E+03
   1 F= -.43499166E+03 E0= -.43497638E+03  d E =-.305602E-01

       N       E                     dE             d eps       ncg     rms          rms(c)
...
DAV:   3    -0.434970107759E+03    0.43044E+01   -0.58845E+00  5630   0.127E+01    0.226E+00
DAV:   4    -0.435016736128E+03   -0.46628E-01   -0.75564E-01  5170   0.358E+00    0.100E+00
DAV:   5    -0.435000041319E+03    0.16695E-01   -0.99012E-02  5130   0.115E+00    0.555E-01
DAV:   6    -0.434991424521E+03    0.86168E-02   -0.14227E-02  5800   0.623E-01    0.196E-01
DAV:   7    -0.434991691490E+03   -0.26697E-03   -0.81933E-03  4520   0.294E-01    0.115E-01
DAV:   8    -0.434991658840E+03    0.32650E-04   -0.10329E-03  5110   0.147E-01
   1 F= -.43499166E+03 E0= -.43497638E+03  d E =-.305602E-01

  free  energy   TOTEN  =      -434.99165884 eV
  energy  without entropy=     -434.96109865  energy(sigma->0) =     -434.97637874
```

It started from PET-MAD's structure, slightly shaken. In 9 steps F fell by 0.17 eV, E0 ended at −434.9764 eV, and the largest force ended at 0.030 eV/Å. The relaxation and the second sampling of k took 16 min of wall time on 60 CPU cores.

Its atoms are H 1 to 24, N 25 to 36, Mg 37 to 49 and Ti 50 to 60. These are the relaxed atoms nearest to the defect, and any others that moved far.

| Atom | From the defect (Å) | Offset x, y, z (Å) | Moved (Å) |
|---|---|---|---|
| Mg49 (the defect's) | 0.00 | 0.00 0.00 0.00 | 0.08 |
| N25 | 2.14 | −0.01 1.82 −1.13 | 0.07 |
| N29 | 2.14 | 1.58 −0.90 −1.13 | 0.07 |
| N33 | 2.14 | −1.57 −0.92 −1.13 | 0.08 |
| N28 | 2.18 | 0.01 −1.77 1.27 | 0.03 |
| N36 | 2.18 | −1.53 0.88 1.27 | 0.03 |
| N32 | 2.18 | 1.53 0.89 1.28 | 0.03 |
| Mg46 | 2.93 | 1.47 0.88 −2.37 | 0.02 |
| Mg38 | 2.93 | −1.50 0.83 −2.37 | 0.02 |
| Mg42 | 2.93 | 0.03 −1.72 −2.37 | 0.02 |
| Ti54 | 3.02 | 3.02 0.00 −0.02 | 0.09 |
| Ti50 | 3.02 | 1.51 2.61 0.02 | 0.06 |
| Ti57 | 3.03 | −1.50 −0.87 2.49 | 0.02 |
| Ti53 | 3.04 | 1.51 −0.87 2.49 | 0.02 |

E_defect − E_perfect = −434.9764 − (−445.6217) = 10.645 eV.

With the second sampling of k the same atoms gave this.

```
   1 F= -.43499507E+03 E0= -.43498314E+03  d E =-.238624E-01
```

There the difference is −434.9831 − (−445.6335) = 10.650 eV, which is the one used, as that mesh is denser. The error bar is √(0.005² + 0.000²), which is rounded to 0.01 eV.

Against the pure elements, E_f = 10.650 − (−4.028) + (−12.696) = 1.98 ± 0.01 eV. It becomes 1.98 − (−0.79) + (−2.01) = 0.76 eV when N-rich and 1.98 − (0.04) + (−0.92) = 1.03 eV when N-poor.

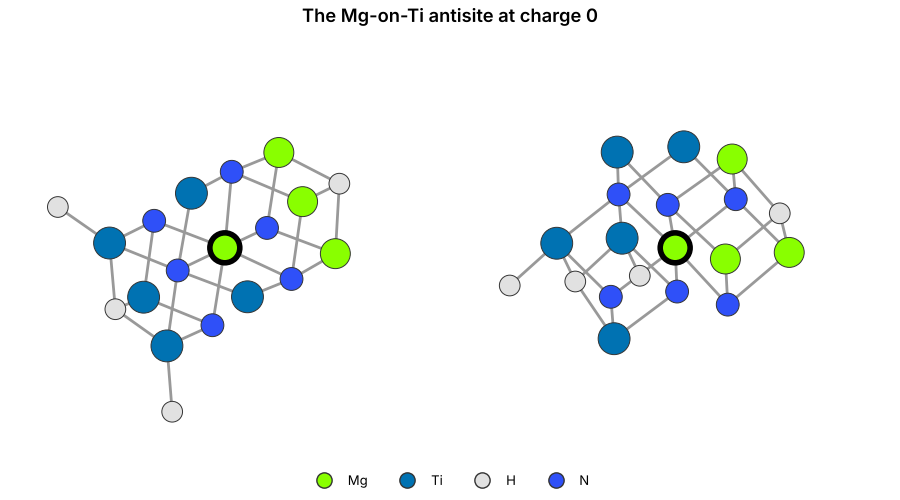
The relaxed atoms within 4.5 Å of the Mg-on-Ti antisite at charge 0, in two views. The defect's own atom has a thick black ring. No atom here has moved over 0.1 Å.

#### The Ti vacancy, on site Ti6

##### Charge 0

VASP printed this energy after each step of the relaxation, in eV, and then these last iterations.

```
   1 F= -.42826129E+03 E0= -.42823316E+03  d E =-.562622E-01
   1 F= -.42832449E+03 E0= -.42829777E+03  d E =-.428324E+03
   2 F= -.42843633E+03 E0= -.42840741E+03  d E =-.428436E+03
   3 F= -.42844513E+03 E0= -.42841678E+03  d E =-.428445E+03
   4 F= -.42845276E+03 E0= -.42842501E+03  d E =-.428453E+03
   5 F= -.42845780E+03 E0= -.42843137E+03  d E =-.428458E+03
   6 F= -.42846039E+03 E0= -.42843465E+03  d E =-.428460E+03
   7 F= -.42846253E+03 E0= -.42843716E+03  d E =-.428463E+03
   8 F= -.42846588E+03 E0= -.42844114E+03  d E =-.428466E+03
   9 F= -.42846719E+03 E0= -.42844507E+03  d E =-.428467E+03
  10 F= -.42847806E+03 E0= -.42845433E+03  d E =-.428478E+03
  11 F= -.42849269E+03 E0= -.42846934E+03  d E =-.428493E+03
  12 F= -.42850744E+03 E0= -.42848530E+03  d E =-.428507E+03
  13 F= -.42851966E+03 E0= -.42849633E+03  d E =-.428520E+03
  14 F= -.42852919E+03 E0= -.42850595E+03  d E =-.428529E+03
  15 F= -.42853325E+03 E0= -.42851015E+03  d E =-.428533E+03
  16 F= -.42853614E+03 E0= -.42851296E+03  d E =-.428536E+03
  17 F= -.42853850E+03 E0= -.42851498E+03  d E =-.428539E+03
  18 F= -.42853962E+03 E0= -.42851613E+03  d E =-.428540E+03
   1 F= -.42854037E+03 E0= -.42851687E+03  d E =-.470156E-01

       N       E                     dE             d eps       ncg     rms          rms(c)
...
DAV:   5    -0.428563025058E+03   -0.22412E-01   -0.41817E-01  5040   0.234E+00    0.121E+00
DAV:   6    -0.428541986832E+03    0.21038E-01   -0.13151E-01  5050   0.159E+00    0.446E-01
DAV:   7    -0.428540888698E+03    0.10981E-02   -0.97675E-03  5020   0.526E-01    0.284E-01
DAV:   8    -0.428540938756E+03   -0.50059E-04   -0.75208E-03  4870   0.365E-01    0.211E-01
DAV:   9    -0.428540334918E+03    0.60384E-03   -0.24623E-03  4580   0.252E-01    0.703E-02
DAV:  10    -0.428540373157E+03   -0.38239E-04   -0.72677E-04  4330   0.115E-01
   1 F= -.42854037E+03 E0= -.42851687E+03  d E =-.470156E-01

  free  energy   TOTEN  =      -428.54037316 eV
  energy  without entropy=     -428.49335751  energy(sigma->0) =     -428.51686534
```

It started from PET-MAD's structure, slightly shaken. In 20 steps F fell by 0.28 eV, E0 ended at −428.5169 eV, and the largest force ended at 0.026 eV/Å. The relaxation and the second sampling of k took 28 min of wall time on 60 CPU cores.

Its atoms are H 1 to 24, N 25 to 36, Mg 37 to 48 and Ti 49 to 59. These are the relaxed atoms nearest to the defect, and any others that moved far.

| Atom | From the defect (Å) | Offset x, y, z (Å) | Moved (Å) |
|---|---|---|---|
| H9 | 1.83 | −1.40 −0.98 0.64 | 0.18 |
| H1 | 1.85 | 1.42 −0.99 0.64 | 0.16 |
| H19 | 2.03 | 0.02 0.33 2.01 | 0.32 |
| N26 | 2.15 | −1.57 0.84 −1.20 | 0.07 |
| N34 | 2.15 | 1.58 0.84 −1.20 | 0.07 |
| N30 | 2.33 | 0.01 −1.92 −1.32 | 0.20 |
| H17 | 2.54 | 0.00 2.38 0.89 | 0.65 |
| Mg41 | 2.77 | 0.01 −1.53 2.31 | 0.36 |
| Ti58 | 2.86 | 0.00 1.61 −2.36 | 0.12 |
| Ti50 | 2.95 | −2.95 −0.08 −0.05 | 0.11 |
| Ti54 | 2.96 | 2.96 −0.07 −0.05 | 0.10 |
| Ti51 | 3.00 | 1.46 −0.98 −2.42 | 0.12 |
| Ti55 | 3.01 | −1.46 −0.98 −2.44 | 0.12 |
| H11 | 3.33 | 2.79 −0.04 1.81 | 0.16 |
| Mg37 | 3.47 | −1.46 0.97 2.99 | 0.42 |
| H20 | 4.12 | 0.00 2.12 3.53 | 0.34 |

E_defect − E_perfect = −428.5169 − (−445.6217) = 17.105 eV.

With the second sampling of k the same atoms gave this.

```
   1 F= -.42855798E+03 E0= -.42853826E+03  d E =-.394454E-01
```

There the difference is −428.5383 − (−445.6335) = 17.095 eV, which is the one used, as that mesh is denser. The error bar is √(0.010² + 0.001²), which is rounded to 0.01 eV.

Against the pure elements, E_f = 17.095 + (−12.696) = 4.40 ± 0.01 eV. It becomes 4.40 + (−2.01) = 2.39 eV when N-rich and 4.40 + (−0.92) = 3.48 eV when N-poor.

#### The Ti interstitial, from void 6

##### Charge 0

VASP printed this energy after each step of the relaxation, in eV, and then these last iterations.

```
   1 F= -.45558890E+03 E0= -.45554968E+03  d E =-.784385E-01
   1 F= -.45597176E+03 E0= -.45593323E+03  d E =-.455972E+03
   2 F= -.45610354E+03 E0= -.45606660E+03  d E =-.456104E+03
   3 F= -.45619646E+03 E0= -.45616054E+03  d E =-.456196E+03
   4 F= -.45623915E+03 E0= -.45620347E+03  d E =-.456239E+03
   5 F= -.45626200E+03 E0= -.45622618E+03  d E =-.456262E+03
   6 F= -.45626915E+03 E0= -.45623283E+03  d E =-.456269E+03
   7 F= -.45627181E+03 E0= -.45623516E+03  d E =-.456272E+03
   1 F= -.45627318E+03 E0= -.45623621E+03  d E =-.739365E-01

       N       E                     dE             d eps       ncg     rms          rms(c)
...
DAV:   6    -0.456275462842E+03    0.75781E-02   -0.44429E-02  5530   0.917E-01    0.466E-01
DAV:   7    -0.456279858418E+03   -0.43956E-02   -0.42214E-02  5630   0.931E-01    0.672E-01
DAV:   8    -0.456274294205E+03    0.55642E-02   -0.23418E-02  5610   0.674E-01    0.331E-01
DAV:   9    -0.456273161065E+03    0.11331E-02   -0.60031E-03  5620   0.367E-01    0.141E-01
DAV:  10    -0.456273155785E+03    0.52791E-05   -0.14874E-03  5390   0.165E-01    0.803E-02
DAV:  11    -0.456273175672E+03   -0.19886E-04   -0.41418E-04  4200   0.101E-01
   1 F= -.45627318E+03 E0= -.45623621E+03  d E =-.739365E-01

  free  energy   TOTEN  =      -456.27317567 eV
  energy  without entropy=     -456.19923915  energy(sigma->0) =     -456.23620741
```

It started from PET-MAD's structure, slightly shaken. In 9 steps F fell by 0.68 eV, E0 ended at −456.2362 eV, and the largest force ended at 0.037 eV/Å. The relaxation and the second sampling of k took 24 min of wall time on 60 CPU cores.

Its atoms are H 1 to 24, N 25 to 36, Mg 37 to 48 and Ti 49 to 61. These are the relaxed atoms nearest to the defect, and any others that moved far.

| Atom | From the defect (Å) | Offset x, y, z (Å) | Moved (Å) |
|---|---|---|---|
| Ti61 (the defect's) | 0.00 | 0.00 0.00 0.00 |  |
| N29 | 2.01 | 1.48 0.86 1.05 | 0.36 |
| H10 | 2.01 | 1.38 −0.80 −1.22 | 0.36 |
| H2 | 2.01 | −0.01 1.60 −1.22 | 0.36 |
| N25 | 2.06 | −0.03 −1.77 1.06 | 0.37 |
| N33 | 2.06 | −1.55 0.86 1.06 | 0.37 |
| H18 | 2.23 | −1.59 −0.92 −1.26 | 0.41 |
| Mg42 | 2.87 | 1.43 0.82 −2.34 | 2.41 |
| Ti53 | 2.88 | −1.55 −0.89 2.26 | 0.39 |
| Ti49 | 2.89 | 1.51 −0.91 2.29 | 0.42 |
| Ti57 | 2.89 | −0.03 1.76 2.29 | 0.42 |
| Mg46 | 2.99 | 1.48 −2.60 −0.10 | 0.49 |
| Mg38 | 2.99 | −1.52 2.58 −0.09 | 0.49 |
| N28 | 3.44 | −0.03 −0.02 3.44 | 0.39 |
| N36 | 4.58 | 2.99 −0.02 3.47 | 0.42 |
| N32 | 4.58 | 1.48 2.60 3.47 | 0.42 |
| Ti52 | 4.97 | 1.47 0.85 4.67 | 0.40 |
| Ti56 | 5.00 | −1.56 0.85 4.67 | 0.41 |
| Ti60 | 5.00 | −0.05 −1.78 4.67 | 0.41 |
| Mg45 | 5.03 | −1.55 −0.90 −4.70 | 0.86 |
| Mg41 | 5.05 | 1.46 −0.90 −4.75 | 0.38 |
| Mg37 | 5.05 | −0.05 1.71 −4.75 | 0.38 |
| H5 | 5.67 | 1.46 −0.88 5.40 | 0.40 |
| H21 | 5.67 | −0.04 1.71 5.40 | 0.39 |

E_defect − E_perfect = −456.2362 − (−445.6217) = −10.615 eV.

With the second sampling of k the same atoms gave this.

```
   1 F= -.45626774E+03 E0= -.45623214E+03  d E =-.712014E-01
```

There the difference is −456.2321 − (−445.6335) = −10.599 eV, which is the one used, as that mesh is denser. The error bar is √(0.016² + 0.001²), which is rounded to 0.02 eV.

Against the pure elements, E_f = −10.599 − (−12.696) = 2.10 ± 0.02 eV. It becomes 2.10 − (−2.01) = 4.11 eV when N-rich and 2.10 − (−0.92) = 3.01 eV when N-poor.

#### The Ti-on-Mg antisite, on site Mg4

##### Charge 0

VASP printed this energy after each step of the relaxation, in eV, and then these last iterations.

```
   1 F= -.45458213E+03 E0= -.45454847E+03  d E =-.673163E-01
   1 F= -.45466309E+03 E0= -.45463207E+03  d E =-.454663E+03
   2 F= -.45469816E+03 E0= -.45466743E+03  d E =-.454698E+03
   3 F= -.45470264E+03 E0= -.45467204E+03  d E =-.454703E+03
   4 F= -.45470526E+03 E0= -.45467478E+03  d E =-.454705E+03
   5 F= -.45470700E+03 E0= -.45467671E+03  d E =-.454707E+03
   6 F= -.45470856E+03 E0= -.45467831E+03  d E =-.454709E+03
   7 F= -.45470357E+03 E0= -.45467379E+03  d E =-.454704E+03
   8 F= -.45471132E+03 E0= -.45468115E+03  d E =-.454711E+03
   9 F= -.45471223E+03 E0= -.45468208E+03  d E =-.454712E+03
   1 F= -.45471306E+03 E0= -.45468290E+03  d E =-.603116E-01

       N       E                     dE             d eps       ncg     rms          rms(c)
...
DAV:   6    -0.454719789926E+03    0.19254E-01   -0.14576E-01  5250   0.189E+00    0.820E-01
DAV:   7    -0.454713742777E+03    0.60471E-02   -0.52554E-02  5390   0.101E+00    0.404E-01
DAV:   8    -0.454713899028E+03   -0.15625E-03   -0.12019E-02  5420   0.589E-01    0.339E-01
DAV:   9    -0.454713296795E+03    0.60223E-03   -0.69717E-03  5510   0.456E-01    0.180E-01
DAV:  10    -0.454713053489E+03    0.24331E-03   -0.17195E-03  5410   0.218E-01    0.676E-02
DAV:  11    -0.454713056600E+03   -0.31109E-05   -0.64233E-04  4570   0.118E-01
   1 F= -.45471306E+03 E0= -.45468290E+03  d E =-.603116E-01

  free  energy   TOTEN  =      -454.71305660 eV
  energy  without entropy=     -454.65274500  energy(sigma->0) =     -454.68290080
```

It started from PET-MAD's structure, slightly shaken. In 11 steps F fell by 0.13 eV, E0 ended at −454.6829 eV, and the largest force ended at 0.040 eV/Å. The relaxation and the second sampling of k took 29 min of wall time on 60 CPU cores.

Its atoms are H 1 to 24, N 25 to 36, Mg 37 to 47 and Ti 48 to 60. These are the relaxed atoms nearest to the defect, and any others that moved far.

| Atom | From the defect (Å) | Offset x, y, z (Å) | Moved (Å) |
|---|---|---|---|
| Ti48 (the defect's) | 0.00 | 0.00 0.00 0.00 | 0.23 |
| H18 | 1.99 | −1.39 −0.80 −1.18 | 0.17 |
| H10 | 1.99 | 1.40 −0.80 −1.17 | 0.14 |
| H2 | 2.00 | 0.00 1.62 −1.17 | 0.15 |
| N25 | 2.00 | 0.00 −1.74 0.98 | 0.07 |
| N33 | 2.00 | −1.51 0.87 0.99 | 0.07 |
| N29 | 2.00 | 1.51 0.87 0.99 | 0.07 |
| Ti57 | 2.85 | 0.00 1.79 2.22 | 0.04 |
| Ti49 | 2.85 | 1.55 −0.90 2.22 | 0.05 |
| Ti53 | 2.86 | −1.56 −0.89 2.22 | 0.08 |
| Mg38 | 3.03 | −1.51 −2.61 −0.29 | 0.07 |
| Mg45 | 3.03 | 1.51 −2.61 −0.30 | 0.08 |
| H12 | 3.12 | 0.04 0.03 −3.12 | 0.08 |
| N28 | 3.39 | 0.00 0.00 3.39 | 0.03 |
| Mg44 | 4.22 | −1.47 −0.84 −3.87 | 0.39 |

E_defect − E_perfect = −454.6829 − (−445.6217) = −9.061 eV.

With the second sampling of k the same atoms gave this.

```
   1 F= -.45471514E+03 E0= -.45468574E+03  d E =-.587952E-01
```

There the difference is −454.6857 − (−445.6335) = −9.052 eV, which is the one used, as that mesh is denser. The error bar is √(0.009² + 0.001²), which is rounded to 0.01 eV.

Against the pure elements, E_f = −9.052 + (−4.028) − (−12.696) = −0.38 ± 0.01 eV. It becomes −0.38 + (−0.79) − (−2.01) = 0.83 eV when N-rich and −0.38 + (0.04) − (−0.92) = 0.57 eV when N-poor.

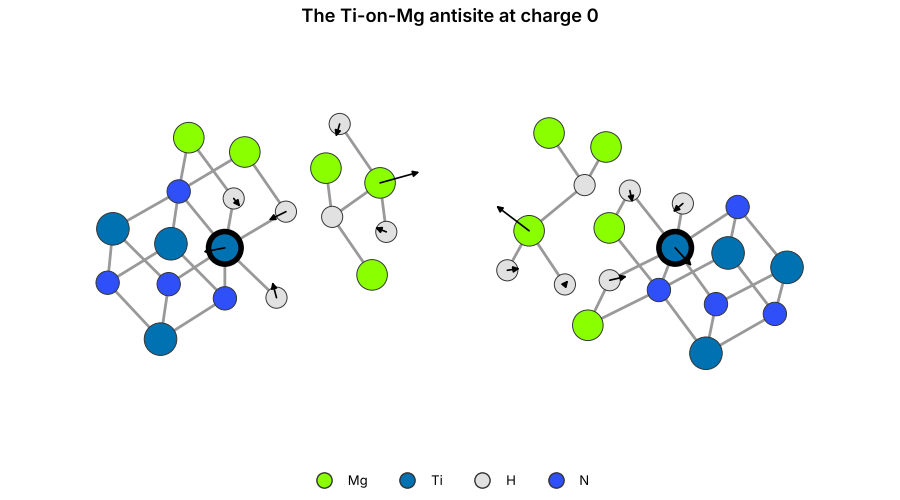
The relaxed atoms within 4.3 Å of the Ti-on-Mg antisite at charge 0, in two views. The defect's own atom has a thick black ring. An arrow starts at an atom's new place and shows the move that brought it there, 3 times enlarged, where that is over 0.1 Å.

#### The H vacancy, on site H1

##### Charge 0

VASP printed this energy after each step of the relaxation, in eV, and then these last iterations.

```
   1 F= -.44147170E+03 E0= -.44145377E+03  d E =-.358666E-01
   1 F= -.44152177E+03 E0= -.44150524E+03  d E =-.441522E+03
   2 F= -.44157060E+03 E0= -.44155430E+03  d E =-.441571E+03
   3 F= -.44157392E+03 E0= -.44155763E+03  d E =-.441574E+03
   4 F= -.44157782E+03 E0= -.44156169E+03  d E =-.441578E+03
   1 F= -.44157899E+03 E0= -.44156297E+03  d E =-.320404E-01

       N       E                     dE             d eps       ncg     rms          rms(c)
...
DAV:   4    -0.441582160210E+03    0.25858E-01   -0.12078E-01  5230   0.181E+00    0.488E-01
DAV:   5    -0.441579553794E+03    0.26064E-02   -0.34981E-02  5285   0.762E-01    0.210E-01
DAV:   6    -0.441579199266E+03    0.35453E-03   -0.50991E-03  5470   0.263E-01    0.133E-01
DAV:   7    -0.441579163351E+03    0.35916E-04   -0.19575E-03  5190   0.200E-01    0.112E-01
DAV:   8    -0.441579021567E+03    0.14178E-03   -0.86415E-04  4780   0.126E-01    0.496E-02
DAV:   9    -0.441578987154E+03    0.34413E-04   -0.18171E-04  2990   0.667E-02
   1 F= -.44157899E+03 E0= -.44156297E+03  d E =-.320404E-01

  free  energy   TOTEN  =      -441.57898715 eV
  energy  without entropy=     -441.54694676  energy(sigma->0) =     -441.56296696
```

It started from PET-MAD's structure, slightly shaken. In 6 steps F fell by 0.11 eV, E0 ended at −441.5630 eV, and the largest force ended at 0.035 eV/Å. The relaxation and the second sampling of k took 35 min of wall time on 60 CPU cores.

Its atoms are H 1 to 23, N 24 to 35, Mg 36 to 47 and Ti 48 to 59. These are the relaxed atoms nearest to the defect, and any others that moved far.

| Atom | From the defect (Å) | Offset x, y, z (Å) | Moved (Å) |
|---|---|---|---|
| Ti49 | 1.87 | 0.00 −1.72 −0.75 | 0.01 |
| Ti53 | 1.91 | 1.51 0.90 −0.75 | 0.01 |
| Ti57 | 1.91 | −1.51 0.90 −0.75 | 0.01 |
| H10 | 1.96 | 1.35 0.92 1.09 | 0.08 |
| H18 | 1.96 | −1.35 0.92 1.09 | 0.08 |
| H2 | 2.09 | 0.00 −1.79 1.09 | 0.06 |
| Mg36 | 2.51 | 1.50 −0.85 1.82 | 0.03 |
| Mg40 | 2.51 | −1.50 −0.85 1.83 | 0.02 |
| N25 | 2.61 | 1.51 −0.84 −1.95 | 0.01 |
| N29 | 2.61 | −1.51 −0.85 −1.95 | 0.01 |
| N33 | 2.63 | 0.00 1.78 −1.94 | 0.02 |
| H3 | 2.82 | 0.00 −0.08 2.82 | 0.06 |
| Mg44 | 2.86 | 0.00 1.75 2.27 | 0.12 |
| H16 | 2.99 | 2.99 0.04 0.04 | 0.04 |

E_defect − E_perfect = −441.5630 − (−445.6217) = 4.059 eV.

With the second sampling of k the same atoms gave this.

```
   1 F= -.44158512E+03 E0= -.44156985E+03  d E =-.305422E-01
```

There the difference is −441.5698 − (−445.6335) = 4.064 eV, which is the one used, as that mesh is denser. The error bar is √(0.005² + 0.001²), which is rounded to 0.01 eV.

Against the pure elements, E_f = 4.064 + (−3.410) = 0.65 ± 0.01 eV. It becomes 0.65 + (0.04) = 0.69 eV when N-rich and 0.65 + (−0.38) = 0.28 eV when N-poor.

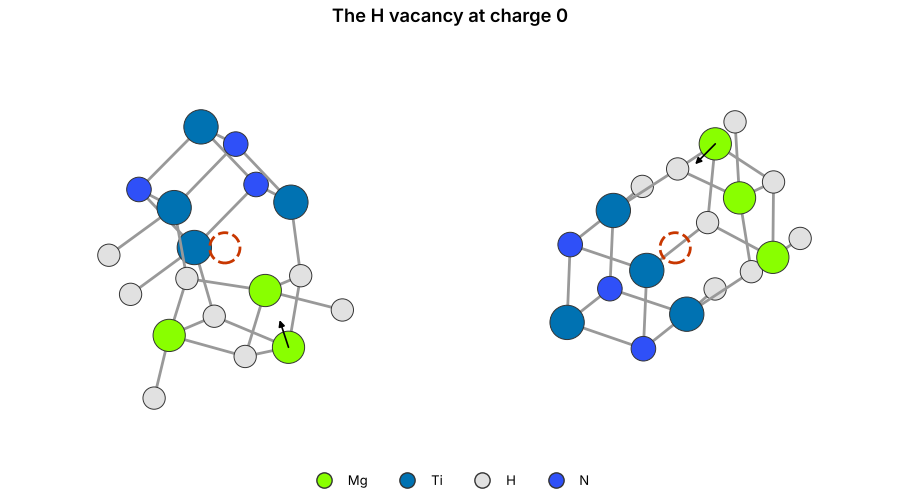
The relaxed atoms within 4.1 Å of the H vacancy at charge 0, in two views. The dashed ring is the site that was emptied. An arrow starts at an atom's new place and shows the move that brought it there, 6 times enlarged, where that is over 0.1 Å.

#### The H interstitial, from void 1

##### Charge 0

VASP printed this energy after each step of the relaxation, in eV, and then these last iterations.

```
   1 F= -.44776922E+03 E0= -.44775468E+03  d E =-.290771E-01
   1 F= -.44783672E+03 E0= -.44782274E+03  d E =-.447837E+03
   2 F= -.44787481E+03 E0= -.44786120E+03  d E =-.447875E+03
   3 F= -.44787922E+03 E0= -.44786579E+03  d E =-.447879E+03
   4 F= -.44788197E+03 E0= -.44786885E+03  d E =-.447882E+03
   1 F= -.44788398E+03 E0= -.44787075E+03  d E =-.264455E-01

       N       E                     dE             d eps       ncg     rms          rms(c)
...
DAV:  10    -0.447889186108E+03    0.90696E-02   -0.96008E-02  5190   0.118E+00    0.599E-01
DAV:  11    -0.447887701300E+03    0.14848E-02   -0.21000E-02  5370   0.604E-01    0.436E-01
DAV:  12    -0.447884708114E+03    0.29932E-02   -0.10483E-02  5500   0.430E-01    0.229E-01
DAV:  13    -0.447884005823E+03    0.70229E-03   -0.63647E-03  5130   0.289E-01    0.952E-02
DAV:  14    -0.447883976799E+03    0.29024E-04   -0.15548E-03  4790   0.183E-01    0.576E-02
DAV:  15    -0.447883976567E+03    0.23148E-06   -0.37921E-04  4010   0.886E-02
   1 F= -.44788398E+03 E0= -.44787075E+03  d E =-.264455E-01

  free  energy   TOTEN  =      -447.88397657 eV
  energy  without entropy=     -447.85753102  energy(sigma->0) =     -447.87075379
```

It started from PET-MAD's structure, slightly shaken. In 6 steps F fell by 0.11 eV, E0 ended at −447.8707 eV, and the largest force ended at 0.033 eV/Å. The relaxation and the second sampling of k took 13 min of wall time on 60 CPU cores.

Its atoms are H 1 to 25, N 26 to 37, Mg 38 to 49 and Ti 50 to 61. These are the relaxed atoms nearest to the defect, and any others that moved far.

| Atom | From the defect (Å) | Offset x, y, z (Å) | Moved (Å) |
|---|---|---|---|
| H25 (the defect's) | 0.00 | 0.00 0.00 0.00 |  |
| Mg46 | 1.82 | 0.00 −1.69 −0.68 | 0.29 |
| H4 | 1.93 | 0.00 1.82 −0.64 | 0.35 |
| Mg38 | 1.99 | 1.41 0.69 −1.22 | 0.23 |
| Mg42 | 2.00 | −1.41 0.69 −1.24 | 0.22 |
| H20 | 2.11 | −1.76 −1.07 −0.47 | 0.20 |
| H12 | 2.12 | 1.76 −1.08 −0.47 | 0.20 |
| H3 | 2.24 | 0.00 −0.26 −2.22 | 0.07 |
| H10 | 2.28 | −1.54 0.77 1.49 | 0.11 |
| H2 | 2.28 | 1.55 0.77 1.49 | 0.11 |
| H18 | 2.38 | 0.00 −1.91 1.42 | 0.14 |
| Mg39 | 2.83 | 0.00 1.59 2.34 | 0.02 |
| Mg47 | 2.96 | −1.52 −0.98 2.35 | 0.03 |
| Mg43 | 2.97 | 1.52 −0.98 2.35 | 0.03 |

E_defect − E_perfect = −447.8707 − (−445.6217) = −2.249 eV.

With the second sampling of k the same atoms gave this.

```
   1 F= -.44788392E+03 E0= -.44787206E+03  d E =-.237038E-01
```

There the difference is −447.8721 − (−445.6335) = −2.239 eV, which is the one used, as that mesh is denser. The error bar is √(0.010² + 0.002²), which is rounded to 0.01 eV.

Against the pure elements, E_f = −2.239 − (−3.410) = 1.17 ± 0.01 eV. It becomes 1.17 − (0.04) = 1.13 eV when N-rich and 1.17 − (−0.38) = 1.55 eV when N-poor.

#### The H-on-N antisite, on site N3

##### Charge 0

VASP printed this energy after each step of the relaxation, in eV, and then these last iterations.

```
   1 F= -.43659838E+03 E0= -.43657381E+03  d E =-.491500E-01
   1 F= -.43666206E+03 E0= -.43663754E+03  d E =-.436662E+03
   2 F= -.43668026E+03 E0= -.43665591E+03  d E =-.436680E+03
   3 F= -.43668406E+03 E0= -.43666004E+03  d E =-.436684E+03
   4 F= -.43668664E+03 E0= -.43666264E+03  d E =-.436687E+03
   5 F= -.43669058E+03 E0= -.43666678E+03  d E =-.436691E+03
   6 F= -.43669518E+03 E0= -.43667136E+03  d E =-.436695E+03
   7 F= -.43669120E+03 E0= -.43666762E+03  d E =-.436691E+03
   8 F= -.43669911E+03 E0= -.43667534E+03  d E =-.436699E+03
   9 F= -.43669898E+03 E0= -.43667540E+03  d E =-.436699E+03
  10 F= -.43670013E+03 E0= -.43667647E+03  d E =-.436700E+03
  11 F= -.43668637E+03 E0= -.43666242E+03  d E =-.436686E+03
  12 F= -.43669991E+03 E0= -.43667615E+03  d E =-.436700E+03
  13 F= -.43669970E+03 E0= -.43667602E+03  d E =-.436700E+03
   1 F= -.43668906E+03 E0= -.43666568E+03  d E =-.467603E-01

       N       E                     dE             d eps       ncg     rms          rms(c)
...
DAV:  11    -0.436697603701E+03    0.91196E-02   -0.15073E-02  5160   0.601E-01    0.767E-01
DAV:  12    -0.436693421919E+03    0.41818E-02   -0.14800E-02  5270   0.616E-01    0.554E-01
DAV:  13    -0.436690927789E+03    0.24941E-02   -0.88580E-03  5350   0.459E-01    0.370E-01
DAV:  14    -0.436689440494E+03    0.14873E-02   -0.23668E-03  5310   0.250E-01    0.174E-01
DAV:  15    -0.436689082661E+03    0.35783E-03   -0.17312E-03  5010   0.203E-01    0.866E-02
DAV:  16    -0.436689062973E+03    0.19688E-04   -0.77482E-04  4340   0.135E-01
   1 F= -.43668906E+03 E0= -.43666568E+03  d E =-.467603E-01

  free  energy   TOTEN  =      -436.68906297 eV
  energy  without entropy=     -436.64230262  energy(sigma->0) =     -436.66568280
```

It started from PET-MAD's structure, slightly shaken. In 15 steps F fell by 0.09 eV, E0 ended at −436.6657 eV, and the largest force ended at 0.255 eV/Å. The relaxation and the second sampling of k took 52 min of wall time on 60 CPU cores.

Its atoms are H 1 to 25, N 26 to 36, Mg 37 to 48 and Ti 49 to 60. These are the relaxed atoms nearest to the defect, and any others that moved far.

| Atom | From the defect (Å) | Offset x, y, z (Å) | Moved (Å) |
|---|---|---|---|
| H25 (the defect's) | 0.00 | 0.00 0.00 0.00 | 0.07 |
| Ti59 | 2.17 | −1.59 −0.93 1.15 | 0.10 |
| Ti51 | 2.17 | 0.00 1.84 1.16 | 0.10 |
| Ti55 | 2.17 | 1.59 −0.92 1.16 | 0.12 |
| Mg48 | 2.32 | 0.00 −1.85 −1.40 | 0.11 |
| Mg40 | 2.32 | 1.60 0.93 −1.40 | 0.12 |
| Mg44 | 2.33 | −1.61 0.93 −1.40 | 0.15 |
| H22 | 2.79 | −1.40 −0.80 −2.28 | 0.14 |
| H14 | 2.79 | 1.39 −0.80 −2.28 | 0.19 |
| H6 | 2.79 | 0.00 1.61 −2.28 | 0.13 |
| N30 | 2.86 | −1.50 0.87 2.27 | 0.02 |
| N27 | 2.86 | 1.50 0.87 2.28 | 0.02 |
| N34 | 2.86 | 0.00 −1.73 2.28 | 0.02 |
| N31 | 3.02 | 1.51 −2.61 −0.14 | 0.07 |
| Mg43 | 5.33 | 1.50 −0.87 −5.04 | 0.44 |

E_defect − E_perfect = −436.6657 − (−445.6217) = 8.956 eV.

With the second sampling of k the same atoms gave this.

```
   1 F= -.43666790E+03 E0= -.43664078E+03  d E =-.542378E-01
```

There the difference is −436.6408 − (−445.6335) = 8.993 eV, which is the one used, as that mesh is denser. The error bar is √(0.037² + 0.017²), which is rounded to 0.04 eV.

Against the pure elements, E_f = 8.993 − (−3.410) + (−8.919) = 3.48 ± 0.04 eV. It becomes 3.48 − (0.04) + (−1.95) = 1.49 eV when N-rich and 3.48 − (−0.38) + (−3.05) = 0.81 eV when N-poor.

#### The N vacancy, on site N1

##### Charge 0

VASP printed this energy after each step of the relaxation, in eV, and then these last iterations.

```
   1 F= -.43276298E+03 E0= -.43274389E+03  d E =-.381813E-01
   1 F= -.43284052E+03 E0= -.43282174E+03  d E =-.432841E+03
   2 F= -.43286925E+03 E0= -.43285063E+03  d E =-.432869E+03
   3 F= -.43287225E+03 E0= -.43285369E+03  d E =-.432872E+03
   4 F= -.43287354E+03 E0= -.43285492E+03  d E =-.432874E+03
   5 F= -.43287243E+03 E0= -.43285378E+03  d E =-.432872E+03
   6 F= -.43287410E+03 E0= -.43285545E+03  d E =-.432874E+03
   7 F= -.43287444E+03 E0= -.43285583E+03  d E =-.432874E+03
   1 F= -.43287407E+03 E0= -.43285546E+03  d E =-.372155E-01
   1 F= -.43287492E+03 E0= -.43285624E+03  d E =-.373553E-01

       N       E                     dE             d eps       ncg     rms          rms(c)
...
DAV:   4    -0.432906884116E+03   -0.15669E-01   -0.49744E-01  5200   0.225E+00    0.110E+00
DAV:   5    -0.432881776133E+03    0.25108E-01   -0.19711E-01  5350   0.150E+00    0.675E-01
DAV:   6    -0.432875053959E+03    0.67222E-02   -0.27374E-02  5310   0.862E-01    0.245E-01
DAV:   7    -0.432874889190E+03    0.16477E-03   -0.45080E-03  5140   0.257E-01    0.131E-01
DAV:   8    -0.432874940420E+03   -0.51230E-04   -0.15477E-03  4540   0.136E-01    0.817E-02
DAV:   9    -0.432874915373E+03    0.25047E-04   -0.57763E-04  4210   0.104E-01
   1 F= -.43287492E+03 E0= -.43285624E+03  d E =-.373553E-01

  free  energy   TOTEN  =      -432.87491537 eV
  energy  without entropy=     -432.83756012  energy(sigma->0) =     -432.85623774
```

It started from PET-MAD's structure, slightly shaken. In 10 steps F fell by 0.11 eV, E0 ended at −432.8562 eV, and the largest force ended at 0.022 eV/Å. The relaxation and the second sampling of k took 23 min of wall time on 60 CPU cores.

Its atoms are H 1 to 24, N 25 to 35, Mg 36 to 47 and Ti 48 to 59. These are the relaxed atoms nearest to the defect, and any others that moved far.

| Atom | From the defect (Å) | Offset x, y, z (Å) | Moved (Å) |
|---|---|---|---|
| Ti52 | 2.20 | −1.58 0.91 1.22 | 0.10 |
| Mg45 | 2.20 | 1.54 −0.89 −1.29 | 0.05 |
| Ti56 | 2.20 | 0.01 −1.82 1.23 | 0.09 |
| Ti48 | 2.20 | 1.59 0.91 1.23 | 0.09 |
| Mg37 | 2.22 | −1.56 −0.91 −1.30 | 0.06 |
| Mg41 | 2.23 | 0.01 1.81 −1.30 | 0.06 |
| H2 | 2.78 | 0.00 −1.67 −2.22 | 0.08 |
| H10 | 2.78 | 1.44 0.84 −2.22 | 0.08 |
| H18 | 2.87 | −1.46 0.85 −2.32 | 0.06 |
| N35 | 2.92 | −1.50 −0.87 2.35 | 0.01 |
| N27 | 2.92 | 0.00 1.74 2.35 | 0.01 |
| N31 | 2.93 | 1.51 −0.87 2.36 | 0.00 |
| N28 | 3.01 | −3.01 0.00 −0.03 | 0.03 |
| N32 | 3.01 | −1.51 2.61 −0.03 | 0.03 |

E_defect − E_perfect = −432.8562 − (−445.6217) = 12.765 eV.

With the second sampling of k the same atoms gave this.

```
   1 F= -.43287572E+03 E0= -.43286096E+03  d E =-.295220E-01
```

There the difference is −432.8610 − (−445.6335) = 12.773 eV, which is the one used, as that mesh is denser. The error bar is √(0.007² + 0.000²), which is rounded to 0.01 eV.

Against the pure elements, E_f = 12.773 + (−8.919) = 3.85 ± 0.01 eV. It becomes 3.85 + (−1.95) = 1.90 eV when N-rich and 3.85 + (−3.05) = 0.81 eV when N-poor.

#### The N interstitial, from void 1

##### Charge 0

VASP printed this energy after each step of the relaxation, in eV, and then these last iterations.

```
   1 F= -.45523619E+03 E0= -.45522281E+03  d E =-.267744E-01
   1 F= -.45536640E+03 E0= -.45535874E+03  d E =-.455366E+03
   2 F= -.45543079E+03 E0= -.45542175E+03  d E =-.455431E+03
   3 F= -.45546986E+03 E0= -.45545980E+03  d E =-.455470E+03
   4 F= -.45552151E+03 E0= -.45551255E+03  d E =-.455522E+03
   5 F= -.45555599E+03 E0= -.45554626E+03  d E =-.455556E+03
   6 F= -.45556965E+03 E0= -.45556195E+03  d E =-.455570E+03
   7 F= -.45557582E+03 E0= -.45556796E+03  d E =-.455576E+03
   8 F= -.45557806E+03 E0= -.45556990E+03  d E =-.455578E+03
   9 F= -.45557918E+03 E0= -.45557153E+03  d E =-.455579E+03
   1 F= -.45557967E+03 E0= -.45557178E+03  d E =-.157645E-01

       N       E                     dE             d eps       ncg     rms          rms(c)
...
DAV:   6    -0.455589499417E+03    0.78636E-02   -0.13313E-01  5370   0.148E+00    0.720E-01
DAV:   7    -0.455583190955E+03    0.63085E-02   -0.60396E-02  5420   0.114E+00    0.563E-01
DAV:   8    -0.455580088384E+03    0.31026E-02   -0.14794E-02  5440   0.502E-01    0.272E-01
DAV:   9    -0.455579741913E+03    0.34647E-03   -0.78724E-03  5440   0.283E-01    0.139E-01
DAV:  10    -0.455579646080E+03    0.95833E-04   -0.16956E-03  5050   0.183E-01    0.894E-02
DAV:  11    -0.455579666011E+03   -0.19932E-04   -0.10489E-03  5030   0.133E-01
   1 F= -.45557967E+03 E0= -.45557178E+03  d E =-.157645E-01

  free  energy   TOTEN  =      -455.57966601 eV
  energy  without entropy=     -455.56390156  energy(sigma->0) =     -455.57178379
```

It started from PET-MAD's structure, slightly shaken. In 11 steps F fell by 0.34 eV, E0 ended at −455.5718 eV, and the largest force ended at 0.024 eV/Å. The relaxation and the second sampling of k took 24 min of wall time on 60 CPU cores.

Its atoms are H 1 to 24, N 25 to 37, Mg 38 to 49 and Ti 50 to 61. These are the relaxed atoms nearest to the defect, and any others that moved far.

| Atom | From the defect (Å) | Offset x, y, z (Å) | Moved (Å) |
|---|---|---|---|
| N37 (the defect's) | 0.00 | 0.00 0.00 0.00 |  |
| H18 | 1.03 | −0.84 −0.49 −0.35 | 1.19 |
| Mg46 | 1.99 | 0.33 0.19 −1.96 | 0.38 |
| Mg43 | 2.06 | 1.50 0.87 1.10 | 0.25 |
| Mg47 | 2.07 | −1.43 0.94 1.16 | 0.20 |
| Mg39 | 2.07 | 0.10 −1.71 1.16 | 0.20 |
| H4 | 2.78 | 0.26 −1.74 −2.15 | 0.27 |
| H20 | 2.78 | −1.38 1.10 −2.15 | 0.27 |
| H10 | 2.95 | −1.47 −2.54 0.27 | 0.29 |
| H2 | 2.95 | −2.94 0.00 0.27 | 0.29 |
| N29 | 3.04 | −1.43 −0.82 2.56 | 0.33 |
| H12 | 3.07 | 1.95 1.13 −2.09 | 0.28 |
| N25 | 3.11 | 1.60 −0.82 2.54 | 0.30 |
| N33 | 3.11 | 0.09 1.80 2.54 | 0.30 |
| Mg48 | 8.91 | 0.13 −1.67 8.76 | 0.34 |
| Mg40 | 8.96 | 1.64 0.95 8.76 | 0.35 |

E_defect − E_perfect = −455.5718 − (−445.6217) = −9.950 eV.

With the second sampling of k the same atoms gave this.

```
   1 F= -.45556825E+03 E0= -.45555623E+03  d E =-.240351E-01
```

There the difference is −455.5562 − (−445.6335) = −9.923 eV, which is the one used, as that mesh is denser. The error bar is √(0.027² + 0.000²), which is rounded to 0.03 eV.

Against the pure elements, E_f = −9.923 − (−8.919) = −1.00 ± 0.03 eV. It becomes −1.00 − (−1.95) = 0.95 eV when N-rich and −1.00 − (−3.05) = 2.04 eV when N-poor.

#### The N-on-H antisite, on site H6

##### Charge 0

VASP printed this energy after each step of the relaxation, in eV, and then these last iterations.

```
   1 F= -.45072181E+03 E0= -.45069588E+03  d E =-.518740E-01
   1 F= -.45082711E+03 E0= -.45080124E+03  d E =-.450827E+03
   2 F= -.45090391E+03 E0= -.45087913E+03  d E =-.450904E+03
   3 F= -.45091220E+03 E0= -.45088825E+03  d E =-.450912E+03
   4 F= -.45091714E+03 E0= -.45089365E+03  d E =-.450917E+03
   5 F= -.45091870E+03 E0= -.45089593E+03  d E =-.450919E+03
   6 F= -.45092012E+03 E0= -.45089754E+03  d E =-.450920E+03
   7 F= -.45092101E+03 E0= -.45089818E+03  d E =-.450921E+03
   8 F= -.45091989E+03 E0= -.45089681E+03  d E =-.450920E+03
   9 F= -.45092126E+03 E0= -.45089844E+03  d E =-.450921E+03
  10 F= -.45091476E+03 E0= -.45089271E+03  d E =-.450915E+03
  11 F= -.45092281E+03 E0= -.45090025E+03  d E =-.450923E+03
  12 F= -.45092240E+03 E0= -.45089947E+03  d E =-.450922E+03
   1 F= -.45092342E+03 E0= -.45090050E+03  d E =-.458247E-01

       N       E                     dE             d eps       ncg     rms          rms(c)
...
DAV:   6    -0.450928232258E+03    0.31994E-02   -0.10469E-01  5520   0.159E+00    0.680E-01
DAV:   7    -0.450924003801E+03    0.42285E-02   -0.23277E-02  5490   0.781E-01    0.326E-01
DAV:   8    -0.450923940280E+03    0.63521E-04   -0.89567E-03  5240   0.394E-01    0.244E-01
DAV:   9    -0.450923613256E+03    0.32702E-03   -0.41354E-03  5440   0.336E-01    0.140E-01
DAV:  10    -0.450923403055E+03    0.21020E-03   -0.14874E-03  5320   0.201E-01    0.658E-02
DAV:  11    -0.450923415693E+03   -0.12638E-04   -0.60724E-04  4480   0.942E-02
   1 F= -.45092342E+03 E0= -.45090050E+03  d E =-.458247E-01

  free  energy   TOTEN  =      -450.92341569 eV
  energy  without entropy=     -450.87759099  energy(sigma->0) =     -450.90050334
```

It started from PET-MAD's structure, slightly shaken. In 14 steps F fell by 0.20 eV, E0 ended at −450.9005 eV, and the largest force ended at 0.034 eV/Å. The relaxation and the second sampling of k took 30 min of wall time on 60 CPU cores.

Its atoms are H 1 to 23, N 24 to 36, Mg 37 to 48 and Ti 49 to 60. These are the relaxed atoms nearest to the defect, and any others that moved far.

| Atom | From the defect (Å) | Offset x, y, z (Å) | Moved (Å) |
|---|---|---|---|
| N24 (the defect's) | 0.00 | 0.00 0.00 0.00 | 0.31 |
| Ti58 | 1.97 | 1.43 0.82 −1.08 | 0.05 |
| Ti50 | 2.02 | −1.53 0.79 −1.07 | 0.09 |
| Ti54 | 2.02 | −0.07 −1.72 −1.07 | 0.09 |
| Mg41 | 2.18 | 1.25 −0.90 1.54 | 0.16 |
| Mg37 | 2.18 | −0.16 1.54 1.54 | 0.16 |
| H10 | 2.21 | −0.18 −2.06 0.79 | 0.32 |
| H3 | 2.21 | −1.87 0.87 0.79 | 0.32 |
| H18 | 2.26 | 1.83 1.06 0.80 | 0.37 |
| H11 | 2.61 | −0.08 −0.05 2.61 | 0.16 |
| N26 | 2.85 | −0.06 1.68 −2.29 | 0.06 |
| N30 | 2.85 | 1.43 −0.90 −2.29 | 0.05 |
| N34 | 2.91 | −1.55 −0.90 −2.29 | 0.08 |
| Mg45 | 2.96 | −1.67 −0.97 2.24 | 0.16 |

E_defect − E_perfect = −450.9005 − (−445.6217) = −5.279 eV.

With the second sampling of k the same atoms gave this.

```
   1 F= -.45092006E+03 E0= -.45090023E+03  d E =-.396628E-01
```

There the difference is −450.9002 − (−445.6335) = −5.267 eV, which is the one used, as that mesh is denser. The error bar is √(0.012² + 0.001²), which is rounded to 0.01 eV.

Against the pure elements, E_f = −5.267 + (−3.410) − (−8.919) = 0.24 ± 0.01 eV. It becomes 0.24 + (0.04) − (−1.95) = 2.23 eV when N-rich and 0.24 + (−0.38) − (−3.05) = 2.91 eV when N-poor.

### All the formation energies

| Defect | N-rich (eV) | N-poor (eV) | Error bar (eV) |
|---|---|---|---|
| Mg vacancy | 1.45 | 2.29 | 0.02 |
| Mg interstitial | 3.02 | 2.18 | 0.03 |
| Mg-on-Ti antisite | 0.76 | 1.03 | 0.01 |
| Ti vacancy | 2.39 | 3.48 | 0.01 |
| Ti interstitial | 4.11 | 3.01 | 0.02 |
| Ti-on-Mg antisite | 0.83 | 0.57 | 0.01 |
| H vacancy | 0.69 | 0.28 | 0.01 |
| H interstitial | 1.13 | 1.55 | 0.01 |
| H-on-N antisite | 1.49 | 0.81 | 0.04 |
| N vacancy | 1.90 | 0.81 | 0.01 |
| N interstitial | 0.95 | 2.04 | 0.03 |
| N-on-H antisite | 2.23 | 2.91 | 0.01 |

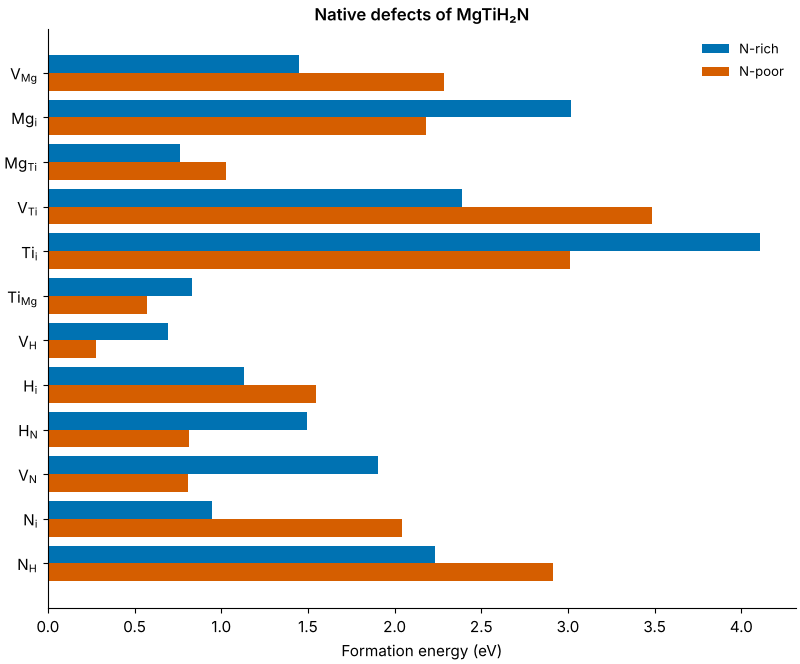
Each defect's formation energy under N-rich and N-poor conditions. V is a vacancy. A subscript i marks an interstitial. A pair of elements is an atom of the first on a site of the second.

### Disorder that keeps the composition

A set of defects that keeps the composition has an energy that depends on no chemical potential. Its members are far apart. In its error bar their changes with k add with their signs.

| Set | Defects | Their E_f against the pure elements (eV) | Sum (eV) | For each defect (eV) |
|---|---|---|---|---|
| Mg–Ti exchange | Mg-on-Ti antisite, Ti-on-Mg antisite | (1.98) + (−0.38) | 1.60 ± 0.02 | 0.80 |
| H Frenkel pair | H vacancy, H interstitial | (0.65) + (1.17) | 1.83 ± 0.02 | 0.91 |
| N Frenkel pair | N vacancy, N interstitial | (3.85) + (−1.00) | 2.85 ± 0.04 | 1.42 |
| Schottky set | 2 × H vacancy, Mg vacancy, N vacancy, Ti vacancy | 2 × (0.65) + (2.24) + (3.85) + (4.40), with 5 atoms returned to the crystal at −0.935 each | 7.13 ± 0.03 | 1.43 |
| H–N exchange | H-on-N antisite, N-on-H antisite | (3.48) + (0.24) | 3.73 ± 0.06 | 1.86 |
| Mg Frenkel pair | Mg vacancy, Mg interstitial | (2.24) + (2.22) | 4.47 ± 0.05 | 2.23 |
| Ti Frenkel pair | Ti vacancy, Ti interstitial | (4.40) + (2.10) | 6.50 ± 0.01 | 3.25 |

### Limits

The supercell has 60 atoms, and no larger one was tried. Each kind was calculated on one site, from one start. Clusters and impurities are left out, so the cheapest defect is only that among defects of single atoms. In 1 of the states that count the energy had nearly stopped falling, but a force of over 0.1 eV/Å was left. The error bars cover the k-points, and the unfinished relaxation, and leave out the cell's size, the functional and any lower minimum that no start found. The study of this polymorph's magnetism finds moments, which these runs leave out, so each formation energy may be off either way.

